# Simulated properties of Ba12Mg7Be2As6Cl24, polymorph S34

The nominal charges in Ba12Mg7Be2As6Cl24 are Ba +2, Mg +2, Be +2, As -3 and Cl -1. A structure search gave the polymorphs and their orderings their names. “The learned potential” is the interatomic potential of that search. Our DFT code, like VASP, is a plane-wave DFT code. These logs supplement a report on the compound, whose other calculations supply the inputs that aren't derived here.

S34, an ordered state, as relaxed in r²SCAN+rVV10 with no U, in fractional coordinates:
P1; a 9.000, b 9.155, c 18.854, α 86.7, β 87.0, γ 61.3
Ba 0.591 0.823 0.186
Ba 0.525 0.270 0.808
Ba 0.021 0.758 0.807
Ba 0.078 0.324 0.185
Ba 0.798 0.524 0.692
Ba 0.078 0.822 0.304
Ba 0.304 0.537 0.559
Ba 0.295 0.030 0.692
Ba 0.806 0.036 0.562
Ba 0.814 0.554 0.437
Ba 0.312 0.047 0.439
Ba 0.570 0.304 0.317
Mg 0.274 0.993 0.031
Mg 0.771 0.082 0.061
Mg 0.472 0.461 0.102
Mg 0.159 0.350 0.967
Mg 0.976 0.182 0.902
Mg 0.517 0.748 0.889
Mg 0.791 0.738 0.984
Be 0.761 0.467 0.981
Be 0.509 0.091 0.963
As 0.323 0.076 0.886
As 0.524 0.678 0.026
As 0.948 0.242 0.039
As 0.855 0.527 0.878
As 0.422 0.199 0.069
As 0.777 0.008 0.927
Cl 0.922 0.659 0.566
Cl 0.119 0.855 0.463
Cl 0.707 0.947 0.410
Cl 0.965 0.203 0.339
Cl 0.889 0.625 0.283
Cl 0.212 0.438 0.411
Cl 0.115 0.836 0.657
Cl 0.608 0.344 0.657
Cl 0.507 0.744 0.563
Cl 0.011 0.241 0.566
Cl 0.938 0.155 0.774
Cl 0.186 0.414 0.716
Cl 0.786 0.030 0.196
Cl 0.284 0.521 0.207
Cl 0.466 0.704 0.342
Cl 0.215 0.937 0.165
Cl 0.684 0.446 0.189
Cl 0.381 0.116 0.283
Cl 0.681 0.915 0.718
Cl 0.946 0.682 0.089
Cl 0.434 0.674 0.780
Cl 0.630 0.356 0.468
Cl 0.425 0.159 0.565
Cl 0.271 0.530 0.918
Ba has 8 or 9 As/Cl at 3.00–3.76 Å; Mg has 4 or 5 As/Cl at 2.37–2.97 Å; Be has 3 As at 2.21–2.32 Å.
By those neighbours, the Ba polyhedra share corners, edges and faces with one another and form sheets; the Mg polyhedra share corners, edges and faces with one another and form sheets; no two Be share an anion. All the bonds between cations and anions together form a three-dimensional network.

A calculation below may use another cell or other axes, or relax the structure again.

## Charges and bonding of Ba12Mg7Be2As6Cl24 in polymorph S34

It is one ordered structure, in space group P1.

Bader's analysis divides space at the surfaces across which the electron density has no gradient, so that each nucleus has a basin. The basins were found in the density of all electrons, rebuilt from the projector-augmented waves, with the weights of Yu and Trinkle in critic2. The smooth valence density was then added up in them, since a grid can't resolve the cusps at the nuclei.

The cell has 51 atoms, and these vectors in Å, which fix the axes x, y and z and all fractional coordinates: a₁ = (9.0002, -0.0150, -0.0014); a₂ = (4.4092, 8.0237, 0.0002); a₃ = (1.0060, 0.6797, 18.8150). The density is that of r²SCAN+rVV10 in VASP at 600 eV, on a 2×2×1 mesh of k-points, and is tabulated on a grid of 150×160×320 points.

```
       N       E                     dE             d eps       ncg     rms          rms(c)
DAV:   1    -0.702576907939E+03   -0.70258E+03   -0.13011E+01  2256   0.107E+01    0.396E+00
DAV:   2    -0.702606301485E+03   -0.29394E-01   -0.91165E-01  3136   0.389E+00    0.305E+00
DAV:   3    -0.702578818265E+03    0.27483E-01   -0.17352E-01  3032   0.117E+00    0.603E-01
DAV:   4    -0.702581907778E+03   -0.30895E-02   -0.44144E-02  2816   0.665E-01    0.334E-01
DAV:   5    -0.702581939527E+03   -0.31750E-04   -0.38881E-03  3304   0.239E-01    0.252E-01
DAV:   6    -0.702581747690E+03    0.19184E-03   -0.11068E-03  2560   0.913E-02    0.872E-02
DAV:   7    -0.702581818649E+03   -0.70959E-04   -0.49374E-04  2776   0.579E-02    0.535E-02
DAV:   8    -0.702581810135E+03    0.85147E-05   -0.27661E-05  1632   0.248E-02
   1 F= -.70258181E+03 E0= -.70258181E+03  d E =-.565196E-13
```

This is critic2's table, with the atoms in order of atomic number. Volumes are in bohr³, each of 0.14818 Å³. The last column has the valence electrons in each basin, and the columns cp, ncp and mult, which label the sites, aren't used. Nor are Pop and Lap, the sums of the whole density and its Laplacian, which the cusps spoil.

```
* Integrated atomic properties
# Integrable properties 1 to 4
# Id   cp   ncp   Name  Z   mult     Volume            Pop             Lap          electrons
  1    1    1      Be   4   --   2.41364632E+01  2.48296687E+00  2.64841888E-04  4.86866015E-01
  2    2    2      Be   4   --   2.30738737E+01  2.49965972E+00 -1.34888033E-02  5.05013239E-01
  3    3    3      Mg   12  --   5.07947187E+01  1.07653351E+01  1.39756104E-01  3.97260387E-01
  4    4    4      Mg   12  --   5.18922359E+01  1.03091060E+01 -4.63606213E-01  4.15270880E-01
  5    5    5      Mg   12  --   5.44864158E+01  1.03007327E+01 -6.32061217E-01  4.06044875E-01
  6    6    6      Mg   12  --   4.67993736E+01  1.03329571E+01  4.06734440E-01  3.93213506E-01
  7    7    7      Mg   12  --   4.87406891E+01  1.03082525E+01  3.29650061E-01  4.07975913E-01
  8    8    8      Mg   12  --   5.09204047E+01  1.02872446E+01 -1.13487383E-02  4.20996082E-01
  9    9    9      Mg   12  --   4.66862374E+01  1.04736752E+01 -1.69787331E-01  4.41839558E-01
  10   10   10     Cl   17  --   1.86702069E+02  1.77044166E+01 -8.17143754E-01  7.79092943E+00
  11   11   11     Cl   17  --   1.91485682E+02  1.79695619E+01  3.82656746E-01  7.79434220E+00
  12   12   12     Cl   17  --   2.12623375E+02  1.77110019E+01  1.16467881E+00  7.81357881E+00
  13   13   13     Cl   17  --   2.14681121E+02  1.74996431E+01  7.64179327E-01  7.81611330E+00
  14   14   14     Cl   17  --   1.89968406E+02  1.76079071E+01  1.97309957E+00  7.79193022E+00
  15   15   15     Cl   17  --   2.13557439E+02  1.76491803E+01  2.73205087E-01  7.81294504E+00
  16   16   16     Cl   17  --   1.88411416E+02  1.80744871E+01  5.85999651E-01  7.79369190E+00
  17   17   17     Cl   17  --   1.88634209E+02  1.76658699E+01 -1.07783127E-01  7.79191283E+00
  18   18   18     Cl   17  --   2.15706471E+02  1.81897465E+01 -3.04070433E-01  7.81624956E+00
  19   19   19     Cl   17  --   2.15060315E+02  1.78106724E+01 -2.83225845E+00  7.81569269E+00
  20   20   20     Cl   17  --   2.05510812E+02  1.76497903E+01 -7.16754568E-01  7.86718477E+00
  21   21   21     Cl   17  --   2.10406174E+02  1.80291377E+01 -4.31081780E-02  7.81971870E+00
  22   22   22     Cl   17  --   2.05490377E+02  1.82746193E+01  9.27547791E-01  7.84509061E+00
  23   23   23     Cl   17  --   2.00395943E+02  1.77667582E+01 -1.10006558E-01  7.83106831E+00
  24   24   24     Cl   17  --   2.14770524E+02  1.75676722E+01 -1.26642293E-01  7.81670474E+00
  25   25   25     Cl   17  --   2.07504868E+02  1.84800302E+01 -4.96179284E-01  7.84863297E+00
  26   26   26     Cl   17  --   1.89368134E+02  1.75421754E+01  7.74122524E-01  7.83732476E+00
  27   27   27     Cl   17  --   1.91116001E+02  1.74966343E+01 -1.72166601E-01  7.79767583E+00
  28   28   28     Cl   17  --   2.13148061E+02  1.77730684E+01  9.43602568E-01  7.82723371E+00
  29   29   29     Cl   17  --   2.34405332E+02  1.78300044E+01  1.89897574E+00  7.88108893E+00
  30   30   30     Cl   17  --   2.12215904E+02  1.77632213E+01 -2.32451344E-01  7.86264921E+00
  31   31   31     Cl   17  --   1.88823043E+02  1.75164487E+01  7.87048494E-01  7.79161632E+00
  32   32   32     Cl   17  --   1.85821889E+02  1.78966194E+01 -7.95232733E-01  7.79095414E+00
  33   33   33     Cl   17  --   2.26231008E+02  1.75816734E+01  4.47639766E-01  7.86871165E+00
  34   34   34     As   33  --   2.99191247E+02  3.39659255E+01 -9.42282268E-01  1.72367488E+01
  35   35   35     As   33  --   3.06240911E+02  3.39789606E+01 -2.33455094E-02  1.72253537E+01
  36   36   36     As   33  --   2.82729931E+02  3.42987890E+01 -2.54010986E+00  1.72335979E+01
  37   37   37     As   33  --   2.94628920E+02  3.46635562E+01 -1.06337964E+00  1.72396825E+01
  38   38   38     As   33  --   2.97729569E+02  3.59270772E+01  1.67582586E+00  1.72274980E+01
  39   39   39     As   33  --   2.99288130E+02  3.41738536E+01  7.67248754E-01  1.71765705E+01
  40   40   40     Ba   56  --   1.72798333E+02  5.25962884E+01 -1.11605487E-01  8.44998812E+00
  41   41   41     Ba   56  --   1.83719999E+02  5.27841157E+01  1.05408055E+00  8.48749667E+00
  42   42   42     Ba   56  --   1.81196596E+02  5.34172295E+01  1.23109343E-01  8.48939169E+00
  43   43   43     Ba   56  --   1.73208169E+02  5.32367686E+01 -9.29861330E-01  8.45241885E+00
  44   44   44     Ba   56  --   1.77860770E+02  5.25924345E+01 -7.48820045E-01  8.41495294E+00
  45   45   45     Ba   56  --   1.76270935E+02  5.27784685E+01 -1.86782278E+00  8.38460257E+00
  46   46   46     Ba   56  --   1.66211825E+02  5.29875014E+01  1.14215501E+00  8.39689565E+00
  47   47   47     Ba   56  --   1.76969100E+02  5.36358666E+01 -4.71541484E-01  8.41097242E+00
  48   48   48     Ba   56  --   1.66978063E+02  5.37008055E+01  3.52369695E+00  8.39523943E+00
  49   49   49     Ba   56  --   1.76458357E+02  5.33322168E+01 -1.40418812E+00  8.38801490E+00
  50   50   50     Ba   56  --   1.75183636E+02  5.25147468E+01 -1.68500918E+00  8.39380016E+00
  51   51   51     Ba   56  --   1.71251814E+02  5.26337549E+01 -2.53222682E-01  8.39925496E+00
------------------------------------------------------------------------------------------------
  Sum                            9.17748529E+03  1.34802863E+03 -8.92774743E-12  3.96000001E+02
```

critic2 took 44.8 s, reading the grids included, with 16 threads (AMD EPYC).

The basins hold 396.000 of the cell's 396 valence electrons, and fill 1359.96 of its 1359.96 Å³. An atom's charge is the valence count that the calculation gives it, less the electrons N in its basin. Its radius is that of a sphere of the basin's volume.

| Site | Atoms | Fractional position | Valence | N | Charge (e) | Volume (Å³) | Radius (Å) |
| --- | --- | --- | --- | --- | --- | --- | --- |
| Ba1 | 1 | 0.591 0.823 0.186 | 10 | 8.450 | +1.550 | 25.61 | 1.83 |
| Ba2 | 1 | 0.525 0.270 0.808 | 10 | 8.488 | +1.512 | 27.22 | 1.87 |
| Ba3 | 1 | 0.021 0.758 0.807 | 10 | 8.489 | +1.511 | 26.85 | 1.86 |
| Ba4 | 1 | 0.078 0.324 0.185 | 10 | 8.452 | +1.548 | 25.67 | 1.83 |
| Ba5 | 1 | 0.798 0.524 0.692 | 10 | 8.415 | +1.585 | 26.36 | 1.85 |
| Ba6 | 1 | 0.078 0.822 0.304 | 10 | 8.385 | +1.615 | 26.12 | 1.84 |
| Ba7 | 1 | 0.304 0.537 0.559 | 10 | 8.397 | +1.603 | 24.63 | 1.80 |
| Ba8 | 1 | 0.295 0.030 0.692 | 10 | 8.411 | +1.589 | 26.22 | 1.84 |
| Ba9 | 1 | 0.806 0.036 0.562 | 10 | 8.395 | +1.605 | 24.74 | 1.81 |
| Ba10 | 1 | 0.814 0.554 0.437 | 10 | 8.388 | +1.612 | 26.15 | 1.84 |
| Ba11 | 1 | 0.312 0.047 0.439 | 10 | 8.394 | +1.606 | 25.96 | 1.84 |
| Ba12 | 1 | 0.570 0.304 0.317 | 10 | 8.399 | +1.601 | 25.38 | 1.82 |
| Mg1 | 1 | 0.274 0.993 0.031 | 2 | 0.397 | +1.603 | 7.53 | 1.22 |
| Mg2 | 1 | 0.771 0.082 0.061 | 2 | 0.415 | +1.585 | 7.69 | 1.22 |
| Mg3 | 1 | 0.472 0.461 0.102 | 2 | 0.406 | +1.594 | 8.07 | 1.24 |
| Mg4 | 1 | 0.159 0.350 0.967 | 2 | 0.393 | +1.607 | 6.93 | 1.18 |
| Mg5 | 1 | 0.976 0.182 0.902 | 2 | 0.408 | +1.592 | 7.22 | 1.20 |
| Mg6 | 1 | 0.517 0.748 0.889 | 2 | 0.421 | +1.579 | 7.55 | 1.22 |
| Mg7 | 1 | 0.791 0.738 0.984 | 2 | 0.442 | +1.558 | 6.92 | 1.18 |
| Be1 | 1 | 0.761 0.467 0.981 | 2 | 0.487 | +1.513 | 3.58 | 0.95 |
| Be2 | 1 | 0.509 0.091 0.963 | 2 | 0.505 | +1.495 | 3.42 | 0.93 |
| As1 | 1 | 0.323 0.076 0.886 | 15 | 17.237 | -2.237 | 44.34 | 2.20 |
| As2 | 1 | 0.524 0.678 0.026 | 15 | 17.225 | -2.225 | 45.38 | 2.21 |
| As3 | 1 | 0.948 0.242 0.039 | 15 | 17.234 | -2.234 | 41.90 | 2.15 |
| As4 | 1 | 0.855 0.527 0.878 | 15 | 17.240 | -2.240 | 43.66 | 2.18 |
| As5 | 1 | 0.422 0.199 0.069 | 15 | 17.227 | -2.227 | 44.12 | 2.19 |
| As6 | 1 | 0.777 0.008 0.927 | 15 | 17.177 | -2.177 | 44.35 | 2.20 |
| Cl1 | 1 | 0.922 0.659 0.566 | 7 | 7.791 | -0.791 | 27.67 | 1.88 |
| Cl2 | 1 | 0.119 0.855 0.463 | 7 | 7.794 | -0.794 | 28.38 | 1.89 |
| Cl3 | 1 | 0.707 0.947 0.410 | 7 | 7.814 | -0.814 | 31.51 | 1.96 |
| Cl4 | 1 | 0.965 0.203 0.339 | 7 | 7.816 | -0.816 | 31.81 | 1.97 |
| Cl5 | 1 | 0.889 0.625 0.283 | 7 | 7.792 | -0.792 | 28.15 | 1.89 |
| Cl6 | 1 | 0.212 0.438 0.411 | 7 | 7.813 | -0.813 | 31.65 | 1.96 |
| Cl7 | 1 | 0.115 0.836 0.657 | 7 | 7.794 | -0.794 | 27.92 | 1.88 |
| Cl8 | 1 | 0.608 0.344 0.657 | 7 | 7.792 | -0.792 | 27.95 | 1.88 |
| Cl9 | 1 | 0.507 0.744 0.563 | 7 | 7.816 | -0.816 | 31.96 | 1.97 |
| Cl10 | 1 | 0.011 0.240 0.566 | 7 | 7.816 | -0.816 | 31.87 | 1.97 |
| Cl11 | 1 | 0.938 0.155 0.774 | 7 | 7.867 | -0.867 | 30.45 | 1.94 |
| Cl12 | 1 | 0.186 0.414 0.716 | 7 | 7.820 | -0.820 | 31.18 | 1.95 |
| Cl13 | 1 | 0.786 0.030 0.196 | 7 | 7.845 | -0.845 | 30.45 | 1.94 |
| Cl14 | 1 | 0.284 0.521 0.207 | 7 | 7.831 | -0.831 | 29.70 | 1.92 |
| Cl15 | 1 | 0.466 0.704 0.342 | 7 | 7.817 | -0.817 | 31.83 | 1.97 |
| Cl16 | 1 | 0.215 0.937 0.165 | 7 | 7.849 | -0.849 | 30.75 | 1.94 |
| Cl17 | 1 | 0.684 0.446 0.189 | 7 | 7.837 | -0.837 | 28.06 | 1.89 |
| Cl18 | 1 | 0.381 0.116 0.283 | 7 | 7.798 | -0.798 | 28.32 | 1.89 |
| Cl19 | 1 | 0.681 0.915 0.718 | 7 | 7.827 | -0.827 | 31.59 | 1.96 |
| Cl20 | 1 | 0.946 0.682 0.089 | 7 | 7.881 | -0.881 | 34.74 | 2.02 |
| Cl21 | 1 | 0.434 0.674 0.780 | 7 | 7.863 | -0.863 | 31.45 | 1.96 |
| Cl22 | 1 | 0.630 0.356 0.468 | 7 | 7.792 | -0.792 | 27.98 | 1.88 |
| Cl23 | 1 | 0.425 0.159 0.565 | 7 | 7.791 | -0.791 | 27.54 | 1.87 |
| Cl24 | 1 | 0.271 0.530 0.918 | 7 | 7.869 | -0.869 | 33.52 | 2.00 |

For an error bar the charges were found again in r²SCAN with lighter settings: 500 eV, a 2×2×1 mesh, a grid of 128×128×270 points and no rVV10.

```
* Integrated atomic properties
# Integrable properties 1 to 4
# Id   cp   ncp   Name  Z   mult     Volume            Pop             Lap          electrons
  1    1    1      Be   4   --   2.44262295E+01  2.48804788E+00  7.12135332E-03  4.92690170E-01
  2    2    2      Be   4   --   2.37387930E+01  2.51214444E+00  1.81426213E-01  5.15802790E-01
  3    3    3      Mg   12  --   5.08942480E+01  1.02972567E+01 -2.66512595E-01  3.97418884E-01
  4    4    4      Mg   12  --   5.21688696E+01  1.02146899E+01 -6.10645151E-01  4.17294037E-01
  5    5    5      Mg   12  --   5.45043920E+01  1.02474026E+01 -1.14881260E+00  4.05911553E-01
  6    6    6      Mg   12  --   4.68976829E+01  1.05244807E+01 -5.46731710E-01  3.93520729E-01
  7    7    7      Mg   12  --   4.90380777E+01  1.02675506E+01  4.03719882E-01  4.09651034E-01
  8    8    8      Mg   12  --   5.11184803E+01  1.05507269E+01  3.82303709E-01  4.22277293E-01
  9    9    9      Mg   12  --   4.67066345E+01  1.02397267E+01  2.15655049E+00  4.41955355E-01
  10   10   10     Cl   17  --   1.86708959E+02  1.76955319E+01 -2.60242633E+00  7.79256468E+00
  11   11   11     Cl   17  --   1.91571409E+02  1.76071871E+01 -4.85344865E+00  7.79629310E+00
  12   12   12     Cl   17  --   2.12606719E+02  1.74493822E+01  1.03257988E+01  7.81562537E+00
  13   13   13     Cl   17  --   2.14650388E+02  1.73116059E+01  3.70251775E+00  7.81804799E+00
  14   14   14     Cl   17  --   1.90055891E+02  1.75995944E+01 -8.01585851E+00  7.79381354E+00
  15   15   15     Cl   17  --   2.13544466E+02  1.96310797E+01  3.19471273E+00  7.81500350E+00
  16   16   16     Cl   17  --   1.88501824E+02  1.76111917E+01  2.32440833E-01  7.79561086E+00
  17   17   17     Cl   17  --   1.88737274E+02  1.76325582E+01 -1.19956136E+00  7.79378760E+00
  18   18   18     Cl   17  --   2.15702383E+02  1.86582427E+01  1.89090655E+00  7.81833189E+00
  19   19   19     Cl   17  --   2.15076100E+02  1.76691203E+01  6.96184691E-01  7.81783084E+00
  20   20   20     Cl   17  --   2.05414406E+02  1.96790543E+01 -9.77132382E-01  7.86770739E+00
  21   21   21     Cl   17  --   2.10357593E+02  1.78087108E+01  3.47147312E+00  7.82127522E+00
  22   22   22     Cl   17  --   2.05413597E+02  1.77558638E+01 -7.83887180E-01  7.84591964E+00
  23   23   23     Cl   17  --   2.00383681E+02  1.78773556E+01 -8.67992660E-01  7.83197338E+00
  24   24   24     Cl   17  --   2.14749422E+02  1.78908670E+01  1.78542360E+00  7.81867611E+00
  25   25   25     Cl   17  --   2.07448188E+02  1.74019120E+01  1.04542686E-01  7.84940122E+00
  26   26   26     Cl   17  --   1.89350888E+02  1.80799248E+01  1.39536489E+00  7.83846977E+00
  27   27   27     Cl   17  --   1.91172882E+02  1.74860187E+01 -1.78607864E+00  7.79944711E+00
  28   28   28     Cl   17  --   2.13095477E+02  1.87088926E+01  2.49820231E+00  7.82862339E+00
  29   29   29     Cl   17  --   2.34319437E+02  1.83835181E+01 -1.12450914E+00  7.88046268E+00
  30   30   30     Cl   17  --   2.12072115E+02  1.73765193E+01 -5.89715113E-01  7.86275709E+00
  31   31   31     Cl   17  --   1.88897203E+02  1.74281976E+01 -7.57919727E+00  7.79348219E+00
  32   32   32     Cl   17  --   1.85834569E+02  1.72408812E+01 -4.16839543E+00  7.79265046E+00
  33   33   33     Cl   17  --   2.26183479E+02  1.75786442E+01  8.36350156E-01  7.86798824E+00
  34   34   34     As   33  --   2.99122628E+02  3.41554134E+01 -1.29651164E+00  1.72356054E+01
  35   35   35     As   33  --   3.05867180E+02  4.56621382E+01 -2.18517502E+00  1.72242457E+01
  36   36   36     As   33  --   2.82667684E+02  3.43555040E+01  6.22720025E-01  1.72318749E+01
  37   37   37     As   33  --   2.94567236E+02  3.41658726E+01 -1.02554997E+00  1.72393520E+01
  38   38   38     As   33  --   2.97609609E+02  3.37127052E+01  5.89577315E-01  1.72256525E+01
  39   39   39     As   33  --   2.98793061E+02  3.37477305E+01  1.03293649E+00  1.71736847E+01
  40   40   40     Ba   56  --   1.72728459E+02  5.35188622E+01  6.23400565E-01  8.44620168E+00
  41   41   41     Ba   56  --   1.83653561E+02  5.30122651E+01 -4.99205886E-01  8.48354045E+00
  42   42   42     Ba   56  --   1.81129054E+02  5.33706817E+01  6.61198507E-01  8.48574341E+00
  43   43   43     Ba   56  --   1.73141632E+02  5.31733452E+01  1.05065474E-01  8.44845039E+00
  44   44   44     Ba   56  --   1.77866900E+02  5.52981733E+01 -2.33242857E+00  8.41139875E+00
  45   45   45     Ba   56  --   1.76269128E+02  5.89567011E+01  4.24913140E+00  8.38083622E+00
  46   46   46     Ba   56  --   1.66064594E+02  5.48780956E+01  2.30265245E+00  8.39273202E+00
  47   47   47     Ba   56  --   1.76961675E+02  5.24428865E+01  3.48082020E-01  8.40722272E+00
  48   48   48     Ba   56  --   1.66830106E+02  5.24717094E+01  1.41512849E+00  8.39107576E+00
  49   49   49     Ba   56  --   1.76473366E+02  7.49119486E+01 -1.16111098E+00  8.38453792E+00
  50   50   50     Ba   56  --   1.75172267E+02  5.29531591E+01  1.33512463E+00  8.39010715E+00
  51   51   51     Ba   56  --   1.71225394E+02  5.27312547E+01 -9.29170342E-01  8.39547030E+00
------------------------------------------------------------------------------------------------
  Sum                            9.17748529E+03  1.39042233E+03 -1.96005434E-11  3.95999997E+02
```

critic2 took 20.8 s, reading the grids included, with 16 threads (AMD EPYC).

Then they were found with those settings in the hybrid HSE06.

```
       N       E                     dE             d eps       ncg     rms          rms(c)
DAV:   1    -0.262590141964E+03   -0.26259E+03   -0.16865E+01  2288   0.134E+01    0.685E+00
DAV:   2    -0.262677274896E+03   -0.87133E-01   -0.57064E-01  3016   0.335E+00    0.604E+00
DAV:   3    -0.262662981414E+03    0.14293E-01   -0.39851E-02  2256   0.690E-01    0.456E+00
DAV:   4    -0.262651617870E+03    0.11364E-01   -0.10844E-02  2112   0.279E-01    0.340E+00
DAV:   5    -0.262646627382E+03    0.49905E-02   -0.53088E-03  1600   0.203E-01    0.252E+00
DAV:   6    -0.262644446636E+03    0.21807E-02   -0.25869E-03  1536   0.228E-01    0.187E+00
DAV:   7    -0.262643452625E+03    0.99401E-03   -0.13734E-03  1288   0.195E-01    0.139E+00
DAV:   8    -0.262643005512E+03    0.44711E-03   -0.91013E-04  1240   0.215E-01    0.104E+00
DAV:   9    -0.262642825609E+03    0.17990E-03   -0.79578E-04  1168   0.180E-01    0.780E-01
DAV:  10    -0.262642782130E+03    0.43479E-04   -0.62674E-04  1144   0.177E-01    0.584E-01
DAV:  11    -0.262642796235E+03   -0.14105E-04   -0.48500E-04  1120   0.140E-01    0.435E-01
DAV:  12    -0.262642830439E+03   -0.34204E-04   -0.35173E-04  1120   0.130E-01    0.325E-01
DAV:  13    -0.262642867718E+03   -0.37279E-04   -0.25089E-04  1120   0.101E-01    0.242E-01
DAV:  14    -0.262642901026E+03   -0.33308E-04   -0.17241E-04  1096   0.904E-02
   1 F= -.26264290E+03 E0= -.26264290E+03  d E =-.128137E-16
```

```
* Integrated atomic properties
# Integrable properties 1 to 4
# Id   cp   ncp   Name  Z   mult     Volume            Pop             Lap          electrons
  1    1    1      Be   4   --   2.55474661E+01  2.51247786E+00  7.73102673E-03  5.16759260E-01
  2    2    2      Be   4   --   2.47749801E+01  2.53698337E+00  1.74819582E-01  5.40328621E-01
  3    3    3      Mg   12  --   5.16045191E+01  1.03165678E+01 -6.73830909E-02  4.15639416E-01
  4    4    4      Mg   12  --   5.30422153E+01  1.02358247E+01 -7.91063875E-01  4.37292730E-01
  5    5    5      Mg   12  --   5.53700813E+01  1.02661061E+01 -4.90111162E-01  4.23539836E-01
  6    6    6      Mg   12  --   4.74613543E+01  1.05428702E+01 -6.57033738E-01  4.10800473E-01
  7    7    7      Mg   12  --   4.98590456E+01  1.02881073E+01  7.50059061E-01  4.29078364E-01
  8    8    8      Mg   12  --   5.18947381E+01  1.05709783E+01  2.96485432E-01  4.41382410E-01
  9    9    9      Mg   12  --   4.74979974E+01  1.02609440E+01  2.08955126E+00  4.62094227E-01
  10   10   10     Cl   17  --   1.86871307E+02  1.76985829E+01 -2.46793048E+00  7.79538685E+00
  11   11   11     Cl   17  --   1.91742750E+02  1.76102754E+01 -4.54211376E+00  7.79906543E+00
  12   12   12     Cl   17  --   2.12952503E+02  1.74541427E+01  9.51025398E+00  7.82019821E+00
  13   13   13     Cl   17  --   2.14997099E+02  1.73160970E+01  3.45714763E+00  7.82256298E+00
  14   14   14     Cl   17  --   1.90226255E+02  1.76026283E+01 -7.40703315E+00  7.79679122E+00
  15   15   15     Cl   17  --   2.13884451E+02  1.96357642E+01  2.96886442E+00  7.81955497E+00
  16   16   16     Cl   17  --   1.88675839E+02  1.76140885E+01  1.54695077E-01  7.79865998E+00
  17   17   17     Cl   17  --   1.88922049E+02  1.76355091E+01 -1.07149289E+00  7.79693879E+00
  18   18   18     Cl   17  --   2.16068878E+02  1.86634014E+01  1.58091240E+00  7.82347542E+00
  19   19   19     Cl   17  --   2.15440854E+02  1.76742275E+01  5.09171136E-01  7.82290481E+00
  20   20   20     Cl   17  --   2.05496460E+02  1.96816147E+01 -1.00653462E+00  7.87096832E+00
  21   21   21     Cl   17  --   2.10569955E+02  1.78127650E+01  3.32828245E+00  7.82583498E+00
  22   22   22     Cl   17  --   2.05452497E+02  1.77577454E+01 -8.67959923E-01  7.84802954E+00
  23   23   23     Cl   17  --   2.00294117E+02  1.78773342E+01 -7.86884136E-01  7.83237348E+00
  24   24   24     Cl   17  --   2.15112099E+02  1.78956726E+01  1.80977333E+00  7.82342599E+00
  25   25   25     Cl   17  --   2.07521753E+02  1.74046201E+01  1.62248244E-01  7.85261002E+00
  26   26   26     Cl   17  --   1.89311025E+02  1.80816705E+01  1.43470067E+00  7.84022008E+00
  27   27   27     Cl   17  --   1.91313220E+02  1.74892921E+01 -1.64957424E+00  7.80240769E+00
  28   28   28     Cl   17  --   2.13228786E+02  1.87126590E+01  2.45210339E+00  7.83278785E+00
  29   29   29     Cl   17  --   2.34252487E+02  1.83834144E+01 -1.32283449E+00  7.88110519E+00
  30   30   30     Cl   17  --   2.12097654E+02  1.73773614E+01 -3.77478046E-01  7.86460299E+00
  31   31   31     Cl   17  --   1.89047332E+02  1.74311281E+01 -6.76671709E+00  7.79601927E+00
  32   32   32     Cl   17  --   1.85995907E+02  1.72440054E+01 -3.79233793E+00  7.79543995E+00
  33   33   33     Cl   17  --   2.26108127E+02  1.75794725E+01  7.99749559E-01  7.87004502E+00
  34   34   34     As   33  --   2.98583177E+02  3.41288118E+01 -1.52607719E+00  1.72097813E+01
  35   35   35     As   33  --   3.04802737E+02  4.56289488E+01 -2.01988886E+00  1.71922369E+01
  36   36   36     As   33  --   2.81807142E+02  3.43261215E+01  1.12776713E+00  1.72031223E+01
  37   37   37     As   33  --   2.93958945E+02  3.41380790E+01 -1.02989143E+00  1.72121851E+01
  38   38   38     As   33  --   2.96838647E+02  3.36826498E+01 -3.47833941E-01  1.71959972E+01
  39   39   39     As   33  --   2.97961545E+02  3.37189388E+01  7.40098753E-01  1.71456800E+01
  40   40   40     Ba   56  --   1.72111429E+02  5.35130389E+01  6.25880681E-01  8.43996577E+00
  41   41   41     Ba   56  --   1.83081170E+02  5.30071026E+01 -5.15230058E-01  8.47853100E+00
  42   42   42     Ba   56  --   1.80577412E+02  5.33652674E+01  5.63089300E-01  8.48038615E+00
  43   43   43     Ba   56  --   1.72616893E+02  5.31687784E+01  9.46164517E-02  8.44354607E+00
  44   44   44     Ba   56  --   1.77267676E+02  5.52904977E+01 -2.22893446E+00  8.40357869E+00
  45   45   45     Ba   56  --   1.75741363E+02  5.89491275E+01  3.90979231E+00  8.37289884E+00
  46   46   46     Ba   56  --   1.65573182E+02  5.48714297E+01  2.46316234E+00  8.38552506E+00
  47   47   47     Ba   56  --   1.76360250E+02  5.24350741E+01  4.82906608E-01  8.39933357E+00
  48   48   48     Ba   56  --   1.66334946E+02  5.24649128E+01  1.39336657E+00  8.38382737E+00
  49   49   49     Ba   56  --   1.75927485E+02  7.49039490E+01 -1.39093561E+00  8.37619723E+00
  50   50   50     Ba   56  --   1.74617108E+02  5.29451438E+01  1.28990601E+00  8.38166410E+00
  51   51   51     Ba   56  --   1.70688380E+02  5.27234235E+01 -1.05386064E+00  8.38721582E+00
------------------------------------------------------------------------------------------------
  Sum                            9.17748529E+03  1.39042563E+03  5.63660230E-12  3.95999997E+02
```

The error bar is the root of the sum of the squares of the two changes in each element's mean. It covers the settings and the choice between these two functionals, and not the choice of how to divide space. The runs have the same k-points, so it doesn't cover those either.

| Element | First run (e) | Lighter settings (e) | HSE06 (e) | ± |
| --- | --- | --- | --- | --- |
| Ba | +1.578 | +1.582 | +1.589 | 0.008 |
| Mg | +1.588 | +1.587 | +1.569 | 0.019 |
| Be | +1.504 | +1.496 | +1.471 | 0.026 |
| As | -2.223 | -2.222 | -2.193 | 0.029 |
| Cl | -0.822 | -0.823 | -0.826 | 0.003 |

Hirshfeld's rule divides space otherwise. It shares the density at each point among the atoms in proportion to their free, neutral densities, and usually gives smaller charges. Here it was applied to the smooth valence density of the first run.

```
* Integrated atomic properties
# Integrable properties 1 to 4
# Id   cp   ncp   Name  Z   mult     Volume            Pop             Lap          electrons
  1    1    1      Be   4   --   9.54533155E+01  3.98230198E+00  1.02403098E+00  2.01484180E+00
  2    2    2      Be   4   --   8.95827044E+01  3.99204234E+00  9.92745153E-01  2.02902105E+00
  3    3    3      Mg   12  --   1.51051520E+02  1.20828057E+01  1.19924417E+00  1.76442774E+00
  4    4    4      Mg   12  --   1.54150418E+02  1.16030975E+01  1.35582718E+00  1.75594921E+00
  5    5    5      Mg   12  --   1.63917810E+02  1.15586640E+01  1.57342795E+00  1.70380167E+00
  6    6    6      Mg   12  --   1.34753639E+02  1.16662106E+01  1.26929053E+00  1.77307543E+00
  7    7    7      Mg   12  --   1.45522075E+02  1.16396891E+01  1.21510640E+00  1.78938927E+00
  8    8    8      Mg   12  --   1.50742575E+02  1.15923333E+01  1.26703956E+00  1.77690622E+00
  9    9    9      Mg   12  --   1.33930026E+02  1.17984426E+01  1.12999982E+00  1.82273196E+00
  10   10   10     Cl   17  --   1.38032340E+02  1.70647650E+01 -1.59734603E+00  7.15782434E+00
  11   11   11     Cl   17  --   1.40163693E+02  1.73259687E+01 -1.60659479E+00  7.15721106E+00
  12   12   12     Cl   17  --   1.47971960E+02  1.70328542E+01 -1.66076993E+00  7.14136564E+00
  13   13   13     Cl   17  --   1.48680378E+02  1.68210279E+01 -1.65737578E+00  7.14342828E+00
  14   14   14     Cl   17  --   1.40243157E+02  1.69726206E+01 -1.58070688E+00  7.16307675E+00
  15   15   15     Cl   17  --   1.48549321E+02  1.69742625E+01 -1.64975128E+00  7.14391243E+00
  16   16   16     Cl   17  --   1.38836333E+02  1.74355799E+01 -1.59059920E+00  7.16128805E+00
  17   17   17     Cl   17  --   1.38871522E+02  1.70260732E+01 -1.59277554E+00  7.15863650E+00
  18   18   18     Cl   17  --   1.49565972E+02  1.75201832E+01 -1.63298687E+00  7.15232988E+00
  19   19   19     Cl   17  --   1.49156680E+02  1.71392258E+01 -1.63937328E+00  7.14993904E+00
  20   20   20     Cl   17  --   1.40716162E+02  1.68717965E+01 -1.76449500E+00  7.09184838E+00
  21   21   21     Cl   17  --   1.46474646E+02  1.73338678E+01 -1.70403516E+00  7.13081480E+00
  22   22   22     Cl   17  --   1.44870947E+02  1.75642920E+01 -1.62680362E+00  7.13751130E+00
  23   23   23     Cl   17  --   1.42205505E+02  1.70526761E+01 -1.60966515E+00  7.11790745E+00
  24   24   24     Cl   17  --   1.49139351E+02  1.68925743E+01 -1.64773220E+00  7.14742483E+00
  25   25   25     Cl   17  --   1.46573768E+02  1.77720360E+01 -1.63380426E+00  7.14411065E+00
  26   26   26     Cl   17  --   1.36953153E+02  1.68320932E+01 -1.64266752E+00  7.12998795E+00
  27   27   27     Cl   17  --   1.40220324E+02  1.68520692E+01 -1.60148849E+00  7.15957611E+00
  28   28   28     Cl   17  --   1.47037829E+02  1.70683638E+01 -1.72059094E+00  7.12874272E+00
  29   29   29     Cl   17  --   1.58402321E+02  1.70777748E+01 -1.56346485E+00  7.12680033E+00
  30   30   30     Cl   17  --   1.43332273E+02  1.69894485E+01 -1.73532884E+00  7.09074187E+00
  31   31   31     Cl   17  --   1.38743269E+02  1.68727368E+01 -1.60527797E+00  7.15447322E+00
  32   32   32     Cl   17  --   1.37728715E+02  1.72580044E+01 -1.59343305E+00  7.15887798E+00
  33   33   33     Cl   17  --   1.55425749E+02  1.68620766E+01 -1.57706881E+00  7.14899973E+00
  34   34   34     As   33  --   1.69079596E+02  3.20341605E+01 -1.54010515E+00  1.52478061E+01
  35   35   35     As   33  --   1.71498917E+02  3.20630011E+01 -1.45491496E+00  1.52418531E+01
  36   36   36     As   33  --   1.61865148E+02  3.23736471E+01 -1.45418264E+00  1.52413579E+01
  37   37   37     As   33  --   1.67443146E+02  3.27225249E+01 -1.52236086E+00  1.52424921E+01
  38   38   38     As   33  --   1.69272949E+02  3.40026200E+01 -1.53799150E+00  1.52490200E+01
  39   39   39     As   33  --   1.70555750E+02  3.23352420E+01 -1.51939933E+00  1.52765607E+01
  40   40   40     Ba   56  --   2.82701063E+02  5.39344267E+01  3.03914770E+00  9.76954681E+00
  41   41   41     Ba   56  --   2.96804137E+02  5.40360242E+01  2.63802931E+00  9.73160196E+00
  42   42   42     Ba   56  --   3.00666694E+02  5.46919083E+01  2.72240699E+00  9.75484034E+00
  43   43   43     Ba   56  --   2.86041559E+02  5.45782922E+01  3.05235872E+00  9.78260900E+00
  44   44   44     Ba   56  --   2.91879963E+02  5.38846504E+01  3.02506192E+00  9.69656485E+00
  45   45   45     Ba   56  --   2.97944041E+02  5.40920250E+01  3.26171933E+00  9.68516610E+00
  46   46   46     Ba   56  --   2.79918978E+02  5.43424342E+01  3.38348340E+00  9.73848236E+00
  47   47   47     Ba   56  --   2.92946515E+02  5.49385222E+01  3.06427147E+00  9.70166602E+00
  48   48   48     Ba   56  --   2.80502941E+02  5.50524556E+01  3.37675336E+00  9.73362171E+00
  49   49   49     Ba   56  --   2.94587302E+02  5.46359618E+01  3.20539518E+00  9.67982575E+00
  50   50   50     Ba   56  --   2.91114342E+02  5.38206305E+01  3.19629444E+00  9.68765827E+00
  51   51   51     Ba   56  --   2.85662798E+02  5.39621439E+01  3.27145633E+00  9.71235423E+00
------------------------------------------------------------------------------------------------
  Sum                            9.17748529E+03  1.34802863E+03 -3.45048878E-10  3.96000001E+02
```

critic2 took 60.1 s, reading the grids included, with 16 threads (AMD EPYC).

| Element | Valence | Mean N | Hirshfeld charge (e) | Bader charge (e) |
| --- | --- | --- | --- | --- |
| Ba | 10 | 9.723 | +0.277 | +1.578 |
| Mg | 2 | 1.769 | +0.231 | +1.588 |
| Be | 2 | 2.022 | -0.022 | +1.504 |
| As | 15 | 15.250 | -0.250 | -2.223 |
| Cl | 7 | 7.142 | -0.142 | -0.822 |

The nominal charges are oxidation states that were assumed with the composition, and not calculated, so they need not be this structure's. Against them the mean Bader charges are Ba +1.58 for +2 (79%), Mg +1.59 for +2 (79%), Be +1.50 for +2 (75%), As -2.22 for -3 (74%) and Cl -0.82 for -1 (82%).

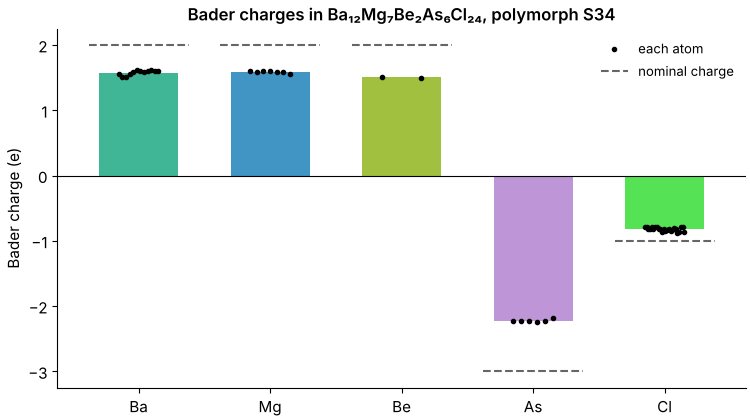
The Bader charge of each atom (dots) and each element's mean (bars), with the assumed nominal charges (dashed).

Neighbours are pairs with no third atom in the sphere that they span, and within 1.2 times either atom's nearest distance, with each distance scaled by the two covalent radii. A contact with under a fifth of the density of the densest one between the same elements is left out, as is one whose line dips twice. Along each pair's straight line the density of all electrons was interpolated, and its least value found. That lies close to the bond critical point of an unbent bond. It is low where closed shells touch, and higher where electrons are shared. Its place divides the distance into two radii.

| Pair | Distance (Å) | In the cell | Least density (e/Å³) | First radius (Å) | Second radius (Å) |
| --- | --- | --- | --- | --- | --- |
| Be1–As3 | 2.208 | 1 | 0.367 | 0.66 | 1.55 |
| Be2–As5 | 2.211 | 1 | 0.379 | 0.64 | 1.57 |
| Be2–As6 | 2.226 | 1 | 0.358 | 0.67 | 1.56 |
| Be1–As4 | 2.227 | 1 | 0.353 | 0.65 | 1.58 |
| Be1–As2 | 2.246 | 1 | 0.337 | 0.65 | 1.59 |
| Be2–As1 | 2.322 | 1 | 0.309 | 0.67 | 1.65 |
| Mg7–Cl20 | 2.368 | 1 | 0.243 | 0.92 | 1.44 |
| Mg3–Cl14 | 2.431 | 1 | 0.209 | 0.95 | 1.48 |
| Mg4–Cl24 | 2.432 | 1 | 0.210 | 0.95 | 1.48 |
| Mg6–Cl21 | 2.467 | 1 | 0.193 | 0.96 | 1.50 |
| Mg5–Cl11 | 2.502 | 1 | 0.177 | 0.98 | 1.53 |
| Mg3–Cl17 | 2.538 | 1 | 0.166 | 0.99 | 1.55 |
| Mg2–Cl13 | 2.578 | 1 | 0.151 | 0.98 | 1.60 |
| Mg1–Cl16 | 2.627 | 1 | 0.135 | 1.00 | 1.63 |
| Mg7–As6 | 2.578 | 1 | 0.220 | 0.98 | 1.60 |
| Mg3–As2 | 2.600 | 1 | 0.217 | 0.96 | 1.64 |
| Mg6–As2 | 2.615 | 1 | 0.212 | 0.97 | 1.65 |
| Mg2–As6 | 2.630 | 1 | 0.205 | 0.97 | 1.66 |
| Mg2–As3 | 2.630 | 1 | 0.199 | 0.97 | 1.66 |
| Mg5–As3 | 2.645 | 1 | 0.204 | 0.98 | 1.67 |
| Mg6–As1 | 2.651 | 1 | 0.194 | 0.98 | 1.67 |
| Mg1–As2 | 2.676 | 1 | 0.178 | 0.99 | 1.69 |
| Mg7–As4 | 2.705 | 1 | 0.186 | 1.00 | 1.70 |
| Mg1–As3 | 2.722 | 1 | 0.170 | 1.01 | 1.71 |
| Mg4–As1 | 2.726 | 1 | 0.167 | 1.01 | 1.72 |
| Mg6–As4 | 2.733 | 1 | 0.173 | 1.01 | 1.72 |
| Mg3–As5 | 2.751 | 1 | 0.170 | 1.02 | 1.73 |
| Mg7–As2 | 2.779 | 1 | 0.163 | 1.03 | 1.75 |
| Mg2–As5 | 2.782 | 1 | 0.157 | 1.03 | 1.75 |
| Mg5–As1 | 2.792 | 1 | 0.156 | 1.03 | 1.76 |
| Mg4–As3 | 2.799 | 1 | 0.150 | 1.04 | 1.76 |
| Mg5–As4 | 2.815 | 1 | 0.145 | 1.04 | 1.77 |
| Mg1–As1 | 2.864 | 1 | 0.141 | 1.03 | 1.83 |
| Mg4–As5 | 2.872 | 1 | 0.138 | 1.03 | 1.84 |
| Mg1–As5 | 2.914 | 1 | 0.120 | 1.05 | 1.86 |
| Mg5–As6 | 2.930 | 1 | 0.115 | 1.05 | 1.88 |
| Mg4–As4 | 2.973 | 1 | 0.114 | 1.07 | 1.90 |
| Ba5–Cl8 | 3.005 | 1 | 0.190 | 1.50 | 1.50 |
| Ba10–Cl22 | 3.008 | 1 | 0.187 | 1.50 | 1.50 |
| Ba11–Cl2 | 3.016 | 1 | 0.185 | 1.51 | 1.51 |
| Ba2–Cl8 | 3.021 | 1 | 0.184 | 1.51 | 1.51 |
| Ba5–Cl1 | 3.022 | 1 | 0.182 | 1.51 | 1.51 |
| Ba8–Cl23 | 3.027 | 1 | 0.180 | 1.51 | 1.51 |
| Ba12–Cl22 | 3.031 | 1 | 0.178 | 1.52 | 1.52 |
| Ba8–Cl7 | 3.033 | 1 | 0.179 | 1.52 | 1.52 |
| Ba10–Cl1 | 3.033 | 1 | 0.178 | 1.52 | 1.52 |
| Ba12–Cl17 | 3.033 | 1 | 0.179 | 1.52 | 1.52 |
| Ba10–Cl5 | 3.041 | 1 | 0.174 | 1.52 | 1.52 |
| Ba11–Cl23 | 3.043 | 1 | 0.174 | 1.52 | 1.52 |
| Ba3–Cl24 | 3.047 | 1 | 0.176 | 1.52 | 1.52 |
| Ba12–Cl18 | 3.049 | 1 | 0.173 | 1.52 | 1.52 |
| Ba3–Cl7 | 3.051 | 1 | 0.172 | 1.53 | 1.53 |
| Ba9–Cl23 | 3.051 | 1 | 0.171 | 1.53 | 1.53 |
| Ba1–Cl16 | 3.060 | 1 | 0.171 | 1.53 | 1.53 |
| Ba6–Cl5 | 3.061 | 1 | 0.169 | 1.53 | 1.53 |
| Ba7–Cl1 | 3.062 | 1 | 0.167 | 1.53 | 1.53 |
| Ba1–Cl5 | 3.063 | 1 | 0.167 | 1.53 | 1.53 |
| Ba7–Cl22 | 3.067 | 1 | 0.165 | 1.56 | 1.50 |
| Ba11–Cl18 | 3.067 | 1 | 0.166 | 1.53 | 1.53 |
| Ba9–Cl2 | 3.078 | 1 | 0.162 | 1.54 | 1.54 |
| Ba1–Cl18 | 3.079 | 1 | 0.161 | 1.54 | 1.54 |
| Ba9–Cl22 | 3.081 | 1 | 0.160 | 1.54 | 1.54 |
| Ba6–Cl2 | 3.085 | 1 | 0.159 | 1.54 | 1.54 |
| Ba9–Cl1 | 3.089 | 1 | 0.158 | 1.54 | 1.54 |
| Ba9–Cl7 | 3.090 | 1 | 0.157 | 1.54 | 1.54 |
| Ba7–Cl23 | 3.092 | 1 | 0.157 | 1.55 | 1.55 |
| Ba7–Cl7 | 3.094 | 1 | 0.155 | 1.55 | 1.55 |
| Ba7–Cl8 | 3.095 | 1 | 0.155 | 1.55 | 1.55 |
| Ba7–Cl2 | 3.098 | 1 | 0.154 | 1.55 | 1.55 |
| Ba4–Cl18 | 3.101 | 1 | 0.153 | 1.55 | 1.55 |
| Ba6–Cl14 | 3.111 | 1 | 0.148 | 1.56 | 1.56 |
| Ba4–Cl5 | 3.115 | 1 | 0.149 | 1.56 | 1.56 |
| Ba1–Cl17 | 3.126 | 1 | 0.147 | 1.56 | 1.56 |
| Ba9–Cl8 | 3.129 | 1 | 0.144 | 1.56 | 1.56 |
| Ba6–Cl13 | 3.153 | 1 | 0.139 | 1.58 | 1.58 |
| Ba4–Cl17 | 3.163 | 1 | 0.134 | 1.58 | 1.58 |
| Ba2–Cl24 | 3.167 | 1 | 0.137 | 1.58 | 1.58 |
| Ba6–Cl16 | 3.167 | 1 | 0.131 | 1.58 | 1.58 |
| Ba12–Cl14 | 3.168 | 1 | 0.135 | 1.58 | 1.58 |
| Ba1–Cl13 | 3.169 | 1 | 0.135 | 1.58 | 1.58 |
| Ba8–Cl19 | 3.172 | 1 | 0.134 | 1.59 | 1.59 |
| Ba4–Cl16 | 3.180 | 1 | 0.132 | 1.59 | 1.59 |
| Ba5–Cl12 | 3.187 | 1 | 0.130 | 1.59 | 1.59 |
| Ba8–Cl11 | 3.193 | 1 | 0.126 | 1.60 | 1.60 |
| Ba3–Cl19 | 3.201 | 1 | 0.126 | 1.60 | 1.60 |
| Ba9–Cl10 | 3.201 | 1 | 0.128 | 1.60 | 1.60 |
| Ba4–Cl14 | 3.205 | 1 | 0.123 | 1.60 | 1.60 |
| Ba7–Cl9 | 3.208 | 1 | 0.126 | 1.60 | 1.60 |
| Ba8–Cl12 | 3.224 | 1 | 0.121 | 1.61 | 1.61 |
| Ba10–Cl6 | 3.228 | 1 | 0.120 | 1.61 | 1.61 |
| Ba6–Cl4 | 3.229 | 1 | 0.120 | 1.61 | 1.61 |
| Ba6–Cl15 | 3.235 | 1 | 0.119 | 1.62 | 1.62 |
| Ba2–Cl12 | 3.236 | 1 | 0.118 | 1.62 | 1.62 |
| Ba11–Cl3 | 3.239 | 1 | 0.118 | 1.62 | 1.62 |
| Ba7–Cl6 | 3.246 | 1 | 0.116 | 1.62 | 1.62 |
| Ba10–Cl3 | 3.262 | 1 | 0.112 | 1.63 | 1.63 |
| Ba11–Cl6 | 3.262 | 1 | 0.113 | 1.63 | 1.63 |
| Ba12–Cl4 | 3.262 | 1 | 0.112 | 1.63 | 1.63 |
| Ba8–Cl21 | 3.264 | 1 | 0.109 | 1.63 | 1.63 |
| Ba12–Cl13 | 3.267 | 1 | 0.110 | 1.63 | 1.63 |
| Ba5–Cl19 | 3.269 | 1 | 0.110 | 1.63 | 1.63 |
| Ba5–Cl21 | 3.278 | 1 | 0.107 | 1.64 | 1.64 |
| Ba3–Cl12 | 3.299 | 1 | 0.105 | 1.65 | 1.65 |
| Ba9–Cl3 | 3.300 | 1 | 0.103 | 1.65 | 1.65 |
| Ba1–Cl20 | 3.301 | 1 | 0.104 | 1.65 | 1.65 |
| Ba12–Cl6 | 3.305 | 1 | 0.102 | 1.65 | 1.65 |
| Ba5–Cl11 | 3.309 | 1 | 0.099 | 1.65 | 1.65 |
| Ba12–Cl3 | 3.315 | 1 | 0.100 | 1.66 | 1.66 |
| Ba10–Cl15 | 3.326 | 1 | 0.098 | 1.66 | 1.66 |
| Ba4–Cl4 | 3.330 | 1 | 0.097 | 1.67 | 1.67 |
| Ba4–Cl20 | 3.353 | 1 | 0.090 | 1.68 | 1.68 |
| Ba8–Cl10 | 3.355 | 1 | 0.093 | 1.68 | 1.68 |
| Ba11–Cl9 | 3.358 | 1 | 0.092 | 1.68 | 1.68 |
| Ba3–Cl11 | 3.364 | 1 | 0.089 | 1.68 | 1.68 |
| Ba2–Cl19 | 3.370 | 1 | 0.088 | 1.69 | 1.69 |
| Ba11–Cl15 | 3.372 | 1 | 0.090 | 1.69 | 1.69 |
| Ba2–Cl11 | 3.373 | 1 | 0.087 | 1.69 | 1.69 |
| Ba11–Cl4 | 3.373 | 1 | 0.089 | 1.69 | 1.69 |
| Ba11–Cl10 | 3.373 | 1 | 0.089 | 1.69 | 1.69 |
| Ba12–Cl15 | 3.374 | 1 | 0.089 | 1.69 | 1.69 |
| Ba10–Cl9 | 3.390 | 1 | 0.086 | 1.70 | 1.70 |
| Ba5–Cl10 | 3.397 | 1 | 0.085 | 1.70 | 1.70 |
| Ba2–Cl21 | 3.398 | 1 | 0.083 | 1.70 | 1.70 |
| Ba1–Cl15 | 3.401 | 1 | 0.084 | 1.70 | 1.70 |
| Ba7–Cl12 | 3.412 | 1 | 0.081 | 1.71 | 1.71 |
| Ba9–Cl19 | 3.417 | 1 | 0.080 | 1.71 | 1.71 |
| Ba3–Cl21 | 3.431 | 1 | 0.077 | 1.72 | 1.72 |
| Ba8–Cl9 | 3.432 | 1 | 0.079 | 1.72 | 1.72 |
| Ba10–Cl4 | 3.435 | 1 | 0.078 | 1.72 | 1.72 |
| Ba5–Cl9 | 3.445 | 1 | 0.077 | 1.72 | 1.72 |
| Ba10–Cl10 | 3.473 | 1 | 0.073 | 1.74 | 1.74 |
| Ba6–Cl3 | 3.513 | 1 | 0.067 | 1.76 | 1.76 |
| Ba6–Cl6 | 3.644 | 1 | 0.051 | 1.82 | 1.82 |
| Ba3–As6 | 3.236 | 1 | 0.168 | 1.59 | 1.65 |
| Ba2–As6 | 3.263 | 1 | 0.158 | 1.60 | 1.66 |
| Ba4–As3 | 3.304 | 1 | 0.146 | 1.62 | 1.69 |
| Ba3–As4 | 3.317 | 1 | 0.138 | 1.63 | 1.69 |
| Ba2–As1 | 3.341 | 1 | 0.141 | 1.64 | 1.70 |
| Ba4–As5 | 3.445 | 1 | 0.114 | 1.69 | 1.76 |
| Ba1–As2 | 3.540 | 1 | 0.099 | 1.70 | 1.84 |
| Ba5–As4 | 3.572 | 1 | 0.090 | 1.71 | 1.86 |
| Ba1–As5 | 3.674 | 1 | 0.081 | 1.76 | 1.91 |
| Ba8–As1 | 3.756 | 1 | 0.068 | 1.80 | 1.95 |
| Mg7–Be1 | 2.631 | 1 | 0.135 | 1.11 | 1.53 |
| Mg5–Be1 | 2.836 | 1 | 0.126 | 1.11 | 1.73 |
| Mg1–Be2 | 2.885 | 1 | 0.101 | 1.15 | 1.73 |
| Mg4–Be2 | 2.894 | 1 | 0.109 | 1.13 | 1.77 |
| Ba2–Be2 | 3.296 | 1 | 0.087 | 1.78 | 1.52 |
| Mg4–Mg5 | 3.061 | 1 | 0.088 | 1.35 | 1.71 |
| Mg6–Mg7 | 3.087 | 1 | 0.083 | 1.57 | 1.51 |
| Mg1–Mg4 | 3.104 | 1 | 0.084 | 1.49 | 1.61 |
| Mg2–Mg3 | 3.316 | 1 | 0.069 | 1.59 | 1.72 |
| Mg1–Mg5 | 3.443 | 1 | 0.093 | 1.34 | 2.10 |
| Ba3–Mg7 | 3.873 | 1 | 0.058 | 1.94 | 1.94 |
| Ba1–Mg1 | 3.884 | 1 | 0.042 | 2.02 | 1.86 |
| Ba4–Mg1 | 3.999 | 1 | 0.044 | 2.00 | 2.00 |
| Ba1–Mg2 | 4.061 | 1 | 0.036 | 2.07 | 1.99 |
| Ba4–Mg4 | 4.149 | 1 | 0.044 | 2.03 | 2.12 |
| Ba3–Ba5 | 4.286 | 1 | 0.023 | 2.14 | 2.14 |
| Ba2–Ba8 | 4.399 | 1 | 0.021 | 2.20 | 2.20 |

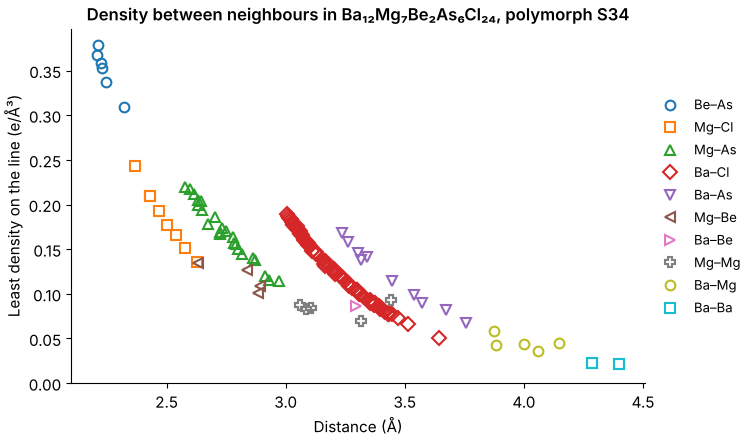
The least electron density on the straight line between each pair of neighbours, against their distance.

This is the density in e/Å³ along the densest contact of each pair of elements, against the share of the way from the first atom to the second.

| Share | Be–As, 2.21 Å | Mg–Cl, 2.37 Å | Mg–As, 2.58 Å | Ba–Cl, 3.00 Å | Ba–As, 3.24 Å | Mg–Be, 2.63 Å | Ba–Be, 3.30 Å | Mg–Mg, 3.44 Å | Ba–Mg, 3.87 Å | Ba–Ba, 4.29 Å |
| --- | --- | --- | --- | --- | --- | --- | --- | --- | --- | --- |
| 0.15 | 2.3 | 11.2 | 8.5 | 16.9 | 12 | 7.92 | 11 | 2.6 | 5.14 | 3.37 |
| 0.20 | 0.737 | 3.86 | 2.62 | 4.41 | 3.27 | 2.38 | 3.07 | 0.568 | 1.86 | 1.39 |
| 0.25 | 0.419 | 1.33 | 0.849 | 2.01 | 1.63 | 0.743 | 1.55 | 0.176 | 0.925 | 0.617 |
| 0.30 | 0.379 | 0.515 | 0.349 | 1.17 | 0.914 | 0.283 | 0.854 | 0.105 | 0.424 | 0.247 |
| 0.35 | 0.401 | 0.28 | 0.229 | 0.67 | 0.495 | 0.161 | 0.442 | 0.094 | 0.189 | 0.097 |
| 0.40 | 0.438 | 0.245 | 0.226 | 0.377 | 0.278 | 0.136 | 0.227 | 0.0932 | 0.0954 | 0.0436 |
| 0.45 | 0.486 | 0.293 | 0.263 | 0.234 | 0.186 | 0.138 | 0.13 | 0.0939 | 0.0644 | 0.0265 |
| 0.50 | 0.555 | 0.395 | 0.32 | 0.19 | 0.169 | 0.147 | 0.0931 | 0.0949 | 0.0584 | 0.0227 |
| 0.55 | 0.646 | 0.553 | 0.4 | 0.218 | 0.198 | 0.158 | 0.087 | 0.0959 | 0.0622 | 0.0269 |
| 0.60 | 0.776 | 0.785 | 0.515 | 0.318 | 0.266 | 0.171 | 0.0965 | 0.0971 | 0.0695 | 0.0449 |
| 0.65 | 1.01 | 1.1 | 0.668 | 0.51 | 0.381 | 0.183 | 0.114 | 0.0993 | 0.0775 | 0.1 |
| 0.70 | 1.63 | 1.51 | 0.958 | 0.835 | 0.555 | 0.194 | 0.136 | 0.111 | 0.0873 | 0.254 |
| 0.75 | 3.7 | 1.92 | 1.8 | 1.32 | 0.862 | 0.214 | 0.159 | 0.181 | 0.117 | 0.63 |
| 0.80 | 11.2 | 2.5 | 5.24 | 1.87 | 1.8 | 0.328 | 0.191 | 0.57 | 0.295 | 1.4 |
| 0.85 | 36.2 | 6.82 | 20.4 | 2.77 | 7.12 | 1.04 | 0.393 | 2.6 | 1.45 | 3.37 |

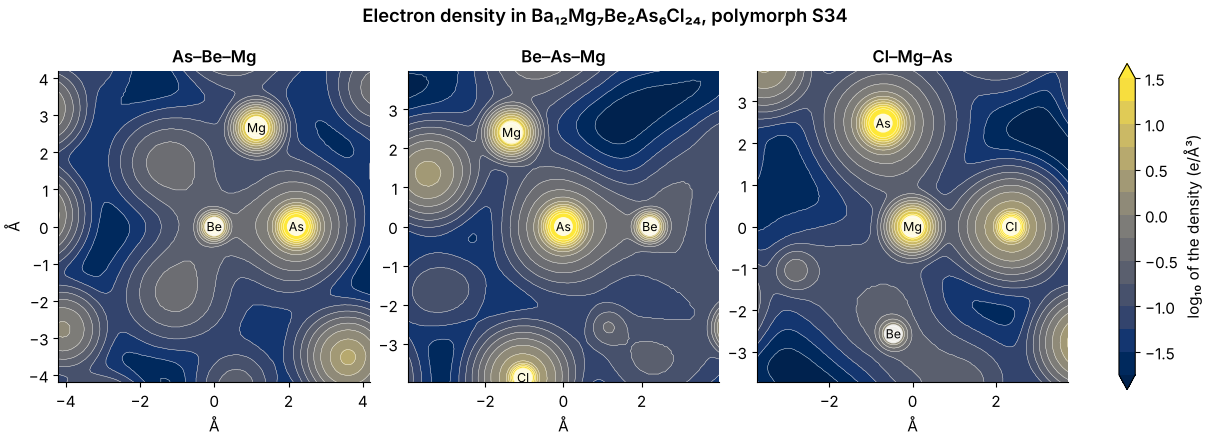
The density of all electrons in planes through As–Be–Mg, Be–As–Mg and Cl–Mg–As, with contours a quarter of a decade apart. Atoms within 0.35 Å of a plane are labelled.

The electron localisation function, ELF, is near 1 where electrons pair, 0.5 in a uniform gas, and near 0 between closed shells. It was found from the smooth valence orbitals on a grid of 54×56×120 points, so it is only qualitative near a nucleus, and means nothing inside the cores. These are its values along the same lines.

| Share | Be–As | Mg–Cl | Mg–As | Ba–Cl | Ba–As | Mg–Be | Ba–Be | Mg–Mg | Ba–Mg | Ba–Ba |
| --- | --- | --- | --- | --- | --- | --- | --- | --- | --- | --- |
| 0.25 | 0.63 | 0.18 | 0.37 | 0.89 | 0.90 | 0.07 | 0.90 | 0.15 | 0.88 | 0.84 |
| 0.30 | 0.79 | 0.38 | 0.58 | 0.88 | 0.85 | 0.14 | 0.86 | 0.24 | 0.72 | 0.63 |
| 0.35 | 0.85 | 0.56 | 0.71 | 0.79 | 0.69 | 0.24 | 0.70 | 0.29 | 0.33 | 0.21 |
| 0.40 | 0.87 | 0.69 | 0.78 | 0.51 | 0.35 | 0.33 | 0.36 | 0.31 | 0.08 | 0.04 |
| 0.45 | 0.85 | 0.77 | 0.81 | 0.19 | 0.16 | 0.39 | 0.11 | 0.31 | 0.04 | 0.01 |
| 0.50 | 0.82 | 0.82 | 0.81 | 0.11 | 0.21 | 0.43 | 0.06 | 0.31 | 0.07 | 0.01 |
| 0.55 | 0.79 | 0.85 | 0.78 | 0.26 | 0.47 | 0.44 | 0.09 | 0.31 | 0.12 | 0.01 |
| 0.60 | 0.77 | 0.87 | 0.74 | 0.60 | 0.71 | 0.43 | 0.19 | 0.30 | 0.18 | 0.04 |
| 0.65 | 0.73 | 0.88 | 0.72 | 0.81 | 0.77 | 0.39 | 0.29 | 0.28 | 0.22 | 0.25 |
| 0.70 | 0.66 | 0.87 | 0.69 | 0.87 | 0.78 | 0.32 | 0.34 | 0.23 | 0.23 | 0.67 |
| 0.75 | 0.54 | 0.83 | 0.60 | 0.88 | 0.76 | 0.21 | 0.30 | 0.15 | 0.17 | 0.86 |

| Pair | Mean ELF where the density is least |
| --- | --- |
| Be–As | 0.72 |
| Mg–Cl | 0.59 |
| Mg–As | 0.68 |
| Ba–Cl | 0.07 |
| Ba–As | 0.13 |
| Mg–Be | 0.30 |
| Ba–Be | 0.08 |
| Mg–Mg | 0.27 |
| Ba–Mg | 0.04 |
| Ba–Ba | 0.01 |

Only the outer shell of Mg and Be counts in this ELF, which raises it beside those elements even where a bond is ionic. A high value there doesn't show covalent bonding.

Its maxima above 0.6 that lie over 0.45 Å from every nucleus mark bonding pairs, lone pairs, or the closed outer shell of an anion or a cation. One this close to a heavy atom can lie inside its core. In a void with almost no density the function is unreliable. Those over 0.5 Å beyond the nearest atom's covalent radius aren't listed. This is the highest beside each site.

| Nearest site | ELF | Fractional position | Distance (Å) | Next nearest | Its distance (Å) |
| --- | --- | --- | --- | --- | --- |
| Ba10 | 0.92 | 0.870 0.607 0.433 | 0.85 | Cl1 | 2.67 |
| Ba6 | 0.91 | 0.130 0.732 0.325 | 0.82 | Cl6 | 2.85 |
| Ba5 | 0.91 | 0.833 0.589 0.700 | 0.82 | Cl19 | 2.65 |
| Ba12 | 0.91 | 0.556 0.286 0.275 | 0.84 | Cl18 | 2.68 |
| Ba11 | 0.91 | 0.352 0.107 0.425 | 0.81 | Cl6 | 2.67 |
| Ba2 | 0.91 | 0.593 0.179 0.792 | 0.83 | Cl19 | 2.60 |
| Ba3 | 0.91 | 0.093 0.679 0.783 | 0.84 | Cl12 | 2.54 |
| Ba8 | 0.91 | 0.352 0.946 0.667 | 0.84 | Cl9 | 2.61 |
| Ba4 | 0.91 | 0.037 0.411 0.158 | 0.84 | Cl20 | 2.52 |
| Ba1 | 0.91 | 0.685 0.768 0.167 | 0.83 | Cl20 | 2.50 |
| Ba9 | 0.91 | 0.778 0.000 0.600 | 0.85 | Cl19 | 2.57 |
| Ba7 | 0.91 | 0.278 0.518 0.600 | 0.84 | Cl12 | 2.59 |
| Cl20 | 0.90 | 0.000 0.732 0.092 | 0.82 | Mg7 | 2.82 |
| Cl14 | 0.90 | 0.222 0.482 0.208 | 0.80 | Ba4 | 2.43 |
| Cl24 | 0.90 | 0.333 0.536 0.942 | 0.76 | Mg4 | 2.83 |
| Cl17 | 0.89 | 0.778 0.411 0.175 | 0.78 | Ba4 | 2.44 |
| Cl12 | 0.89 | 0.222 0.446 0.683 | 0.79 | Ba7 | 2.63 |
| Cl11 | 0.89 | 0.907 0.089 0.767 | 0.79 | Ba3 | 2.77 |
| Cl15 | 0.89 | 0.500 0.732 0.308 | 0.77 | Ba1 | 2.63 |
| Cl13 | 0.89 | 0.722 0.107 0.217 | 0.77 | Ba12 | 2.53 |
| Cl4 | 0.89 | 0.981 0.232 0.300 | 0.80 | Ba4 | 2.54 |
| Cl19 | 0.89 | 0.704 0.946 0.683 | 0.76 | Ba9 | 2.66 |
| Cl3 | 0.89 | 0.722 0.964 0.450 | 0.81 | Ba9 | 2.50 |
| Cl21 | 0.89 | 0.352 0.661 0.783 | 0.80 | Ba3 | 2.69 |
| Cl6 | 0.89 | 0.222 0.464 0.450 | 0.81 | Ba7 | 2.45 |
| Cl16 | 0.89 | 0.167 0.893 0.150 | 0.79 | Mg1 | 2.68 |
| Mg3 | 0.89 | 0.463 0.571 0.067 | 1.16 | As2 | 1.50 |
| Cl1 | 0.89 | 0.019 0.625 0.567 | 0.77 | Ba7 | 2.30 |
| Cl9 | 0.89 | 0.444 0.714 0.558 | 0.75 | Ba7 | 2.49 |
| Cl10 | 0.89 | 0.944 0.214 0.558 | 0.77 | Ba9 | 2.48 |
| Cl7 | 0.89 | 0.185 0.750 0.642 | 0.79 | Ba7 | 2.36 |
| Cl18 | 0.89 | 0.296 0.179 0.267 | 0.77 | Ba4 | 2.36 |
| Cl8 | 0.89 | 0.519 0.411 0.642 | 0.80 | Ba7 | 2.34 |
| Cl2 | 0.89 | 0.037 0.911 0.483 | 0.76 | Ba9 | 2.32 |
| Cl5 | 0.89 | 0.944 0.536 0.267 | 0.80 | Ba4 | 2.34 |
| Cl22 | 0.89 | 0.685 0.268 0.483 | 0.77 | Ba9 | 2.34 |
| Cl23 | 0.89 | 0.389 0.250 0.567 | 0.74 | Ba7 | 2.36 |
| Mg2 | 0.87 | 0.852 0.161 0.067 | 1.26 | As3 | 1.44 |
| Be2 | 0.87 | 0.463 0.161 0.000 | 0.92 | As5 | 1.34 |
| Be1 | 0.86 | 0.833 0.375 0.008 | 0.92 | As3 | 1.29 |
| Mg6 | 0.86 | 0.481 0.714 0.950 | 1.23 | As2 | 1.48 |
| Mg1 | 0.83 | 0.389 0.839 0.033 | 1.29 | As2 | 1.40 |
| As2 | 0.83 | 0.370 0.821 0.025 | 1.38 | Mg1 | 1.39 |
| Mg5 | 0.83 | 0.148 0.125 0.892 | 1.38 | As1 | 1.42 |
| Mg7 | 0.82 | 0.833 0.839 0.950 | 1.28 | As6 | 1.42 |
| As1 | 0.82 | 0.352 0.107 0.817 | 1.37 | Ba2 | 2.62 |
| As5 | 0.82 | 0.370 0.143 0.125 | 1.31 | Ba4 | 2.58 |
| As4 | 0.81 | 0.889 0.571 0.817 | 1.27 | Ba3 | 2.50 |
| As6 | 0.80 | 0.778 0.000 0.858 | 1.31 | Ba3 | 2.45 |
| As3 | 0.80 | 0.981 0.179 0.975 | 1.33 | Mg5 | 1.37 |

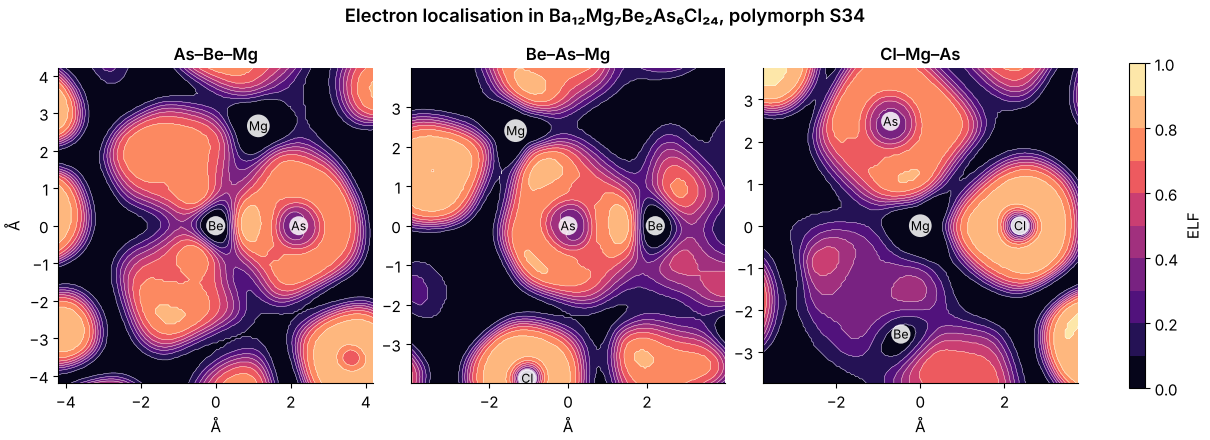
The electron localisation function of the valence electrons in planes through As–Be–Mg, Be–As–Mg and Cl–Mg–As. Atoms within 0.35 Å of a plane are labelled, and values inside their cores mean nothing. Any specks or ragged edges where the density is low are numerical noise.

VASP averages an electron's electrostatic energy in the smooth density over a small sphere round each nucleus. Between atoms of one element, a lower energy tends to bind the core electrons more tightly. It isn't a core level, which also feels exchange and correlation, and the true shape of the atom's own shells inside its sphere. So calculated core levels can split by more or less. These are VASP's values in eV, with the atoms in order of atomic number.

```
 average (electrostatic) potential at core
       1 -36.2298       2 -36.1400       3 -41.2930       4 -41.1125       5 -41.3866
       6 -41.2366       7 -41.0505       8 -40.9979       9 -40.7615      10-150.1636
      11-150.0932      12-150.0851      13-150.0881      14-150.0425      15-150.0679
      16-150.1720      17-150.2390      18-149.9745      19-150.0163      20-150.7080
      21-150.3975      22-150.1386      23-150.3102      24-150.0024      25-150.0689
      26-150.0991      27-149.9781      28-150.4462      29-150.2146      30-150.8403
      31-150.1414      32-150.1184      33-150.2508      34 -36.0515      35 -36.0235
      36 -35.8910      37 -36.0693      38 -36.0189      39 -35.9097      40 -88.7951
      41 -89.2434      42 -89.1127      43 -88.7170      44 -89.5114      45 -89.2954
      46 -88.8085      47 -89.4446      48 -88.8561      49 -89.2829      50 -89.2434
      51 -89.0942
```

| Site | Energy at the core (eV) | Below the element's mean (eV) | Madelung potential of the Bader charges (V) | Of the nominal charges (V) |
| --- | --- | --- | --- | --- |
| Ba1 | -88.795 | -0.32 | -11.70 | -14.98 |
| Ba2 | -89.243 | +0.13 | -10.30 | -13.66 |
| Ba3 | -89.113 | 0.00 | -11.10 | -14.67 |
| Ba4 | -88.717 | -0.40 | -12.85 | -16.55 |
| Ba5 | -89.511 | +0.39 | -12.10 | -14.77 |
| Ba6 | -89.295 | +0.18 | -12.94 | -15.44 |
| Ba7 | -88.808 | -0.31 | -13.25 | -15.88 |
| Ba8 | -89.445 | +0.33 | -12.12 | -14.76 |
| Ba9 | -88.856 | -0.26 | -13.23 | -15.85 |
| Ba10 | -89.283 | +0.17 | -12.80 | -15.23 |
| Ba11 | -89.243 | +0.13 | -12.65 | -15.08 |
| Ba12 | -89.094 | -0.02 | -12.73 | -15.31 |
| Mg1 | -41.293 | +0.17 | -12.48 | -17.33 |
| Mg2 | -41.112 | -0.01 | -12.98 | -17.76 |
| Mg3 | -41.387 | +0.27 | -14.18 | -18.69 |
| Mg4 | -41.237 | +0.12 | -11.46 | -15.75 |
| Mg5 | -41.050 | -0.07 | -12.73 | -17.58 |
| Mg6 | -40.998 | -0.12 | -12.39 | -16.86 |
| Mg7 | -40.761 | -0.36 | -10.30 | -14.59 |
| Be1 | -36.230 | +0.04 | -13.48 | -19.67 |
| Be2 | -36.140 | -0.04 | -12.88 | -19.20 |
| As1 | -36.051 | +0.06 | +20.81 | +26.34 |
| As2 | -36.023 | +0.03 | +21.40 | +27.14 |
| As3 | -35.891 | -0.10 | +20.93 | +26.28 |
| As4 | -36.069 | +0.08 | +20.75 | +26.47 |
| As5 | -36.019 | +0.02 | +20.31 | +25.82 |
| As6 | -35.910 | -0.08 | +20.73 | +26.75 |
| Cl1 | -150.164 | -0.03 | +5.68 | +7.84 |
| Cl2 | -150.093 | -0.10 | +5.63 | +7.74 |
| Cl3 | -150.085 | -0.11 | +5.41 | +7.29 |
| Cl4 | -150.088 | -0.11 | +5.37 | +7.21 |
| Cl5 | -150.042 | -0.15 | +5.47 | +7.53 |
| Cl6 | -150.068 | -0.13 | +5.32 | +7.18 |
| Cl7 | -150.172 | -0.02 | +5.83 | +8.08 |
| Cl8 | -150.239 | +0.04 | +5.92 | +8.19 |
| Cl9 | -149.975 | -0.22 | +5.29 | +7.18 |
| Cl10 | -150.016 | -0.18 | +5.28 | +7.16 |
| Cl11 | -150.708 | +0.51 | +7.53 | +8.87 |
| Cl12 | -150.398 | +0.20 | +6.15 | +7.97 |
| Cl13 | -150.139 | -0.06 | +6.56 | +7.94 |
| Cl14 | -150.310 | +0.12 | +6.38 | +7.90 |
| Cl15 | -150.002 | -0.19 | +5.40 | +7.25 |
| Cl16 | -150.069 | -0.13 | +6.46 | +7.45 |
| Cl17 | -150.099 | -0.09 | +6.58 | +7.94 |
| Cl18 | -149.978 | -0.22 | +5.58 | +7.48 |
| Cl19 | -150.446 | +0.25 | +6.51 | +8.29 |
| Cl20 | -150.215 | +0.02 | +8.78 | +9.97 |
| Cl21 | -150.840 | +0.65 | +8.18 | +9.99 |
| Cl22 | -150.141 | -0.05 | +5.71 | +7.86 |
| Cl23 | -150.118 | -0.08 | +5.68 | +7.84 |
| Cl24 | -150.251 | +0.06 | +9.39 | +10.61 |

The Madelung potentials are Ewald sums over point charges at the other nuclei. A higher one binds electrons more tightly, but it leaves out the atom's own charge and the shapes of its neighbours, so it need not follow small shifts. Their energy, E = ½ Σ qV, is -7.96 eV per atom with the Bader charges and -13.22 with the nominal ones.

## Thermal expansion and heat capacity of polymorph S34

The phonons here are calculated in the learned interatomic potential that was used for the structure search.

A harmonic crystal doesn't expand. A real one does because its frequencies change with strain, so that straining it can lower the phonons' free energy at the cost of some elastic energy. Two routes are taken. The first expands to first order about the static structure, which gives every direction. The second finds the least of the free energy over several volumes, which also gives the bulk modulus against temperature, but it keeps the static shape of the cell at each volume. Neither includes the change of frequency that the phonons' own amplitudes bring.

### Polymorph S34

The structure (P1, 51 atoms) was taken from DFT and relaxed again in the learned potential, since phonons need a structure at rest in the forces that are used. Its volume went from 26.666 to 26.417 Å³ per atom, a change of −0.9%, and the furthest that an atom moved within the cell was 0.061 Å. The conventional cell is then a = 8.973, b = 9.134 and c = 18.808 Å, with α = 86.7°, β = 86.9° and γ = 61.1°.

The force constants come from moving each of the 51 atoms of the primitive cell by ±0.02 Å along three axes, in a supercell of 1530 atoms whose shortest repeat is 37.1 Å. On a mesh of 10×10×4 wave vectors, which avoids Γ, the frequencies reach 16.85 THz and average 4.62 THz. The lowest is 0.16 THz, so none is imaginary.

The mesh's modes are spread as follows, per atom of the crystal. Each mode is divided among the elements by their shares of its kinetic energy.

| Frequency (THz) | All | Be | Mg | Cl | As | Ba |
| --- | --- | --- | --- | --- | --- | --- |
| 0.00 to 0.56 | 0.0051 | 0.0000 | 0.0003 | 0.0013 | 0.0007 | 0.0027 |
| 0.56 to 1.12 | 0.0571 | 0.0002 | 0.0038 | 0.0154 | 0.0077 | 0.0299 |
| 1.12 to 1.69 | 0.2102 | 0.0005 | 0.0072 | 0.0437 | 0.0157 | 0.1432 |
| 1.69 to 2.25 | 0.2600 | 0.0008 | 0.0124 | 0.0460 | 0.0297 | 0.1712 |
| 2.25 to 2.81 | 0.2232 | 0.0009 | 0.0150 | 0.0557 | 0.0375 | 0.1140 |
| 2.81 to 3.37 | 0.2666 | 0.0011 | 0.0193 | 0.1190 | 0.0420 | 0.0851 |
| 3.37 to 3.93 | 0.3612 | 0.0009 | 0.0228 | 0.2337 | 0.0446 | 0.0593 |
| 3.93 to 4.49 | 0.3058 | 0.0008 | 0.0250 | 0.2061 | 0.0416 | 0.0322 |
| 4.49 to 5.06 | 0.2270 | 0.0010 | 0.0333 | 0.1449 | 0.0334 | 0.0144 |
| 5.06 to 5.62 | 0.2739 | 0.0008 | 0.0398 | 0.1867 | 0.0270 | 0.0197 |
| 5.62 to 6.18 | 0.2590 | 0.0008 | 0.0330 | 0.1758 | 0.0298 | 0.0197 |
| 6.18 to 6.74 | 0.1588 | 0.0004 | 0.0214 | 0.1151 | 0.0123 | 0.0096 |
| 6.74 to 7.30 | 0.0569 | 0.0004 | 0.0124 | 0.0377 | 0.0030 | 0.0033 |
| 7.30 to 7.86 | 0.0621 | 0.0020 | 0.0442 | 0.0056 | 0.0098 | 0.0006 |
| 7.86 to 8.43 | 0.0399 | 0.0008 | 0.0278 | 0.0057 | 0.0052 | 0.0004 |
| 8.43 to 8.99 | 0.0373 | 0.0022 | 0.0266 | 0.0052 | 0.0030 | 0.0002 |
| 8.99 to 9.55 | 0.0384 | 0.0007 | 0.0284 | 0.0064 | 0.0027 | 0.0002 |
| 9.55 to 10.11 | 0.0204 | 0.0011 | 0.0153 | 0.0028 | 0.0011 | 0.0001 |
| 10.11 to 10.67 | 0.0196 | 0.0049 | 0.0106 | 0.0037 | 0.0004 | 0.0001 |
| 10.67 to 11.23 | 0.0392 | 0.0266 | 0.0104 | 0.0012 | 0.0010 | 0.0001 |
| 13.48 to 14.04 | 0.0196 | 0.0175 | 0.0008 | 0.0000 | 0.0012 | 0.0000 |
| 14.60 to 15.17 | 0.0196 | 0.0175 | 0.0007 | 0.0000 | 0.0014 | 0.0000 |
| 16.29 to 16.85 | 0.0392 | 0.0360 | 0.0011 | 0.0001 | 0.0020 | 0.0000 |

#### Heat capacity and entropy

With x = hν/kT, a mode adds k·x²eˣ/(eˣ − 1)² to the heat capacity, k[x/(eˣ − 1) − ln(1 − e⁻ˣ)] to the entropy, and hν/2 + kT ln(1 − e⁻ˣ) to the free energy. These are averaged over the mesh, and given per atom. The mean square frequency is 29.00 THz², which corresponds to a Debye temperature of (h/k)·√(5⟨ν²⟩/3) = 334 K.

| T (K) | Free energy (meV) | Energy (meV) | Entropy (k) | Cv (k) | Cv (J/(g K)) |
| --- | --- | --- | --- | --- | --- |
| 0 | 28.67 | 28.67 | 0.0000 | 0.0000 | 0.0000 |
| 30 | 28.51 | 29.08 | 0.2199 | 0.4933 | 0.0667 |
| 40 | 28.25 | 29.64 | 0.4028 | 0.7940 | 0.1073 |
| 50 | 27.81 | 30.45 | 0.6116 | 1.0841 | 0.1466 |
| 75 | 25.90 | 33.45 | 1.1689 | 1.6667 | 0.2253 |
| 100 | 22.79 | 37.48 | 1.7046 | 2.0484 | 0.2769 |
| 125 | 18.59 | 42.18 | 2.1902 | 2.2959 | 0.3104 |
| 150 | 13.39 | 47.32 | 2.6244 | 2.4617 | 0.3328 |
| 200 | 0.44 | 58.40 | 3.3629 | 2.6600 | 0.3596 |
| 250 | −15.40 | 70.11 | 3.9692 | 2.7680 | 0.3742 |
| 300 | −33.63 | 82.19 | 4.4800 | 2.8325 | 0.3829 |
| 350 | −53.90 | 94.49 | 4.9199 | 2.8738 | 0.3885 |
| 400 | −75.95 | 106.93 | 5.3056 | 2.9017 | 0.3923 |
| 450 | −99.56 | 119.48 | 5.6486 | 2.9214 | 0.3950 |
| 500 | −124.57 | 132.10 | 5.9572 | 2.9358 | 0.3969 |
| 600 | −178.29 | 157.49 | 6.4943 | 2.9549 | 0.3995 |
| 700 | −236.27 | 183.01 | 6.9507 | 2.9666 | 0.4011 |
| 800 | −297.91 | 208.61 | 7.3474 | 2.9743 | 0.4021 |
| 900 | −362.77 | 234.26 | 7.6980 | 2.9796 | 0.4028 |
| 1000 | −430.48 | 259.95 | 8.0122 | 2.9835 | 0.4034 |

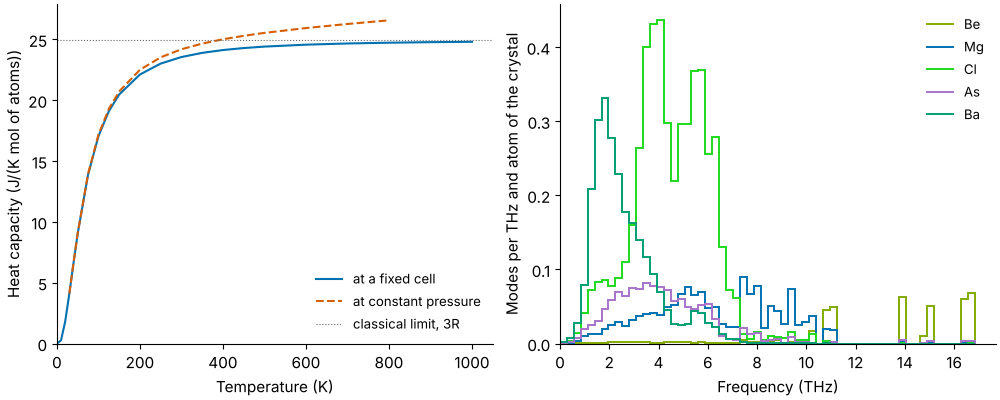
The lattice's heat capacity in S34 (left), and the density of the phonons from which it comes, divided among the elements by their shares of each mode's kinetic energy (right). The curve at constant pressure ends before the strain from warming passes 1.7% in the mean or 3% in one direction.

#### Stiffness

The cell was strained by ±0.6% in each of the six Voigt directions, with shears as engineering strains, and its atoms were relaxed each time. x, y and z are the Cartesian axes in which the conventional cell's unit vectors are a = (1.000, 0.000, 0.000), b = (0.483, 0.876, 0.000), c = (0.054, 0.036, 0.998). Stresses are in GPa, and positive in tension.

| Strain | xx | yy | zz | yz | xz | xy | Energy (meV/atom) | Largest shift (Å) |
| --- | --- | --- | --- | --- | --- | --- | --- | --- |
| +xx | 0.355 | 0.144 | 0.171 | −0.005 | 0.006 | −0.016 | 0.177 | 0.021 |
| −xx | −0.374 | −0.147 | −0.179 | 0.004 | −0.006 | 0.018 | 0.184 | 0.026 |
| +yy | 0.145 | 0.343 | 0.177 | 0.009 | −0.003 | −0.002 | 0.171 | 0.021 |
| −yy | −0.143 | −0.345 | −0.195 | −0.016 | 0.001 | 0.002 | 0.172 | 0.053 |
| +zz | 0.172 | 0.182 | 0.340 | −0.013 | −0.008 | −0.005 | 0.171 | 0.040 |
| −zz | −0.178 | −0.185 | −0.364 | 0.012 | 0.009 | 0.007 | 0.179 | 0.029 |
| +yz | −0.004 | 0.011 | −0.014 | 0.115 | −0.008 | 0.003 | 0.057 | 0.021 |
| −yz | 0.004 | −0.010 | 0.011 | −0.116 | 0.007 | −0.003 | 0.057 | 0.017 |
| +xz | 0.005 | −0.003 | −0.010 | −0.008 | 0.122 | −0.001 | 0.061 | 0.009 |
| −xz | −0.008 | 0.001 | 0.007 | 0.008 | −0.122 | 0.001 | 0.060 | 0.009 |
| +xy | −0.018 | −0.003 | −0.006 | 0.003 | −0.001 | 0.092 | 0.046 | 0.011 |
| −xy | 0.017 | 0.001 | 0.005 | −0.003 | 0.001 | −0.092 | 0.045 | 0.012 |

Each column of the stiffness is the difference between two such stresses over 0.012. So C₁₁ = (0.355 − (−0.374))/0.012 = 60.8 GPa. Making the matrix symmetric and giving it the relaxed structure's symmetry changes no entry by more than 0.2 GPa.

| C (GPa) | xx | yy | zz | yz | xz | xy |
| --- | --- | --- | --- | --- | --- | --- |
| xx | 60.8 | 24.1 | 29.2 | −0.7 | 1.0 | −2.9 |
| yy | 24.1 | 57.3 | 30.8 | 1.9 | −0.3 | −0.3 |
| zz | 29.2 | 30.8 | 58.7 | −2.1 | −1.4 | −1.0 |
| yz | −0.7 | 1.9 | −2.1 | 19.2 | −1.3 | 0.5 |
| xz | 1.0 | −0.3 | −1.4 | −1.3 | 20.3 | −0.2 |
| xy | −2.9 | −0.3 | −1.0 | 0.5 | −0.2 | 15.3 |

Its least eigenvalue is 15.1 GPa, so it resists every strain. Its inverse is the compliance S, and one over the sum of S's upper left nine entries is the static bulk modulus under even pressure, 38.1 GPa.

#### Grüneisen parameters

The force constants were calculated again in each of the twelve strained cells. A mode with eigenvector e and angular frequency ω then has γᵢ = −⟨e|∂D/∂εᵢ|e⟩/(2ω²) = −∂ln ω/∂εᵢ, where D is the dynamical matrix, and its volume parameter is the mean of γ along x, y and z. The optical modes at Γ are these. Modes within 0.005 THz share their mean. No separate long-range electric term is added to the phonons, so the splitting of longitudinal from transverse optical modes is missing at Γ and rough near it.

| Mode | THz | Mostly | γ xx | γ yy | γ zz | γ volume |
| --- | --- | --- | --- | --- | --- | --- |
| 4 | 0.96 | Ba 60% | −3.63 | −8.64 | 7.07 | −1.73 |
| 5 | 1.08 | Ba 68% | 0.96 | 1.76 | 3.06 | 1.93 |
| 6 | 1.12 | Ba 60% | 1.69 | 2.25 | 2.22 | 2.05 |
| 7 | 1.20 | Ba 48% | 0.86 | −0.68 | 4.90 | 1.70 |
| 8 | 1.30 | Ba 75% | 0.23 | 2.32 | 3.36 | 1.97 |
| 9 | 1.32 | Ba 65% | −1.08 | −2.42 | 6.49 | 1.00 |
| 10 | 1.38 | Ba 68% | −1.90 | −2.23 | 3.99 | −0.05 |
| 11 | 1.47 | Ba 68% | −1.35 | −2.97 | 5.52 | 0.40 |
| 12 | 1.49 | Ba 73% | 0.71 | 1.76 | 4.22 | 2.23 |
| 13 | 1.56 | Ba 71% | −0.26 | −1.60 | 3.97 | 0.70 |
| 14 | 1.57 | Ba 76% | 0.55 | 1.22 | 1.86 | 1.21 |
| 15 | 1.65 | Ba 74% | 0.47 | 1.09 | 3.23 | 1.60 |
| 16 | 1.68 | Ba 68% | −0.46 | −0.45 | 4.14 | 1.08 |
| 17 | 1.73 | Ba 80% | 1.71 | 2.69 | 2.23 | 2.21 |
| 18 | 1.81 | Ba 68% | 1.25 | 0.17 | 2.67 | 1.36 |
| 19 | 1.83 | Ba 66% | 0.58 | 1.57 | 3.81 | 1.99 |
| 20 | 1.88 | Ba 62% | 1.12 | 1.27 | 2.23 | 1.54 |
| 21 | 1.93 | Ba 62% | 0.38 | −1.25 | 2.74 | 0.63 |
| 22 | 1.99 | Ba 60% | 1.22 | 0.43 | 2.94 | 1.53 |
| 23 | 2.02 | Ba 70% | 1.12 | 1.11 | 2.44 | 1.55 |
| 24 | 2.12 | Ba 46% | 1.94 | 1.28 | 0.97 | 1.40 |
| 25 | 2.14 | Ba 60% | 1.25 | 0.89 | 2.26 | 1.47 |
| 26 | 2.18 | Ba 46% | 2.30 | 1.40 | 0.51 | 1.40 |
| 27 | 2.20 | Ba 63% | 1.43 | 1.34 | 1.65 | 1.47 |
| 28 | 2.25 | Ba 69% | 1.03 | 0.60 | 2.15 | 1.26 |
| 29 | 2.31 | Ba 61% | 0.54 | 0.98 | 2.72 | 1.41 |
| 30 | 2.32 | Ba 51% | 0.65 | 1.28 | 1.55 | 1.16 |
| 31 | 2.41 | Ba 66% | 1.35 | 1.43 | 1.83 | 1.54 |
| 32 | 2.49 | Ba 53% | 1.51 | 1.81 | 1.10 | 1.47 |
| 33 | 2.50 | Ba 65% | 1.51 | 1.81 | 1.10 | 1.47 |
| 34 | 2.56 | Ba 58% | 1.76 | 2.11 | 1.71 | 1.86 |
| 35 | 2.64 | Ba 55% | 1.20 | 1.45 | 1.96 | 1.54 |
| 36 | 2.72 | Ba 51% | 1.20 | 1.55 | 1.27 | 1.34 |
| 37 | 2.75 | Ba 44% | 2.34 | 2.35 | 1.06 | 1.92 |
| 38 | 2.77 | Cl 40% | 1.01 | 1.48 | 1.85 | 1.45 |
| 39 | 2.85 | Ba 40% | 0.91 | 1.25 | 1.91 | 1.36 |
| 40 | 2.86 | Cl 49% | 1.03 | 1.82 | 2.42 | 1.76 |
| 41 | 2.91 | Cl 39% | 0.74 | 0.94 | 2.34 | 1.34 |
| 42 | 2.93 | Ba 46% | 1.06 | 1.69 | 1.47 | 1.41 |
| 43 | 2.97 | As 41% | 0.65 | 1.12 | 1.50 | 1.09 |
| 44 | 3.07 | Ba 47% | 1.22 | 1.10 | 1.90 | 1.41 |
| 45 | 3.10 | Cl 30% | 2.04 | 1.92 | 1.26 | 1.74 |
| 46 | 3.13 | As 40% | 1.78 | 1.60 | 1.07 | 1.48 |
| 47 | 3.23 | Cl 45% | 1.83 | 1.61 | 1.32 | 1.59 |
| 48 | 3.24 | Cl 63% | 1.43 | 1.33 | 1.90 | 1.55 |
| 49 | 3.28 | Cl 55% | 1.72 | 1.46 | 0.75 | 1.31 |
| 50 | 3.29 | Cl 52% | 2.36 | 2.15 | 1.78 | 2.10 |
| 51 | 3.36 | Cl 73% | 1.57 | 3.03 | 1.00 | 1.87 |
| 52 | 3.37 | Cl 68% | 2.07 | 2.02 | 0.67 | 1.59 |
| 53 | 3.41 | Cl 59% | 1.92 | 1.72 | 1.59 | 1.74 |
| 54 | 3.44 | Cl 65% | 1.18 | 1.59 | 1.99 | 1.59 |
| 55 | 3.48 | Cl 44% | 0.97 | 0.92 | 1.71 | 1.20 |
| 56 | 3.51 | Cl 66% | 1.69 | 2.19 | 1.05 | 1.64 |
| 57 | 3.55 | Cl 66% | 1.56 | 1.93 | 1.43 | 1.64 |
| 58 | 3.57 | Cl 79% | 1.55 | 2.74 | 2.00 | 2.10 |
| 59 | 3.59 | Cl 67% | 1.27 | 2.48 | 1.08 | 1.61 |
| 60 | 3.61 | Cl 55% | 1.42 | 1.79 | 1.71 | 1.64 |
| 61 | 3.66 | Cl 33% | 1.83 | 1.55 | 0.88 | 1.42 |
| 62 | 3.69 | Cl 66% | 1.43 | 1.90 | 1.17 | 1.50 |
| 63 | 3.72 | Cl 75% | 2.09 | 1.58 | 1.34 | 1.67 |
| 64 | 3.73 | Cl 70% | 1.99 | 1.37 | 1.33 | 1.56 |
| 65 | 3.74 | Cl 67% | 1.66 | 1.65 | 1.63 | 1.64 |
| 66 | 3.79 | Cl 58% | 1.70 | 1.83 | 1.62 | 1.71 |
| 67 | 3.81 | Cl 70% | 1.84 | 1.64 | 1.11 | 1.53 |
| 68 | 3.84 | Cl 57% | 1.71 | 2.27 | 1.36 | 1.78 |
| 69 | 3.86 | Cl 75% | 2.38 | 2.44 | 1.66 | 2.16 |
| 70 | 3.87 | Cl 74% | 2.24 | 2.17 | 1.46 | 1.96 |
| 71 | 3.93 | Cl 68% | 1.89 | 1.37 | 1.72 | 1.66 |
| 72 | 3.95 | Cl 78% | 2.62 | 2.19 | 1.61 | 2.14 |
| 73 | 3.97 | Cl 71% | 2.44 | 1.51 | 1.67 | 1.88 |
| 74 | 4.01 | Cl 72% | 2.29 | 1.80 | 1.68 | 1.92 |
| 75 | 4.05 | Cl 61% | 1.31 | 1.87 | 1.54 | 1.57 |
| 76 | 4.07 | Cl 77% | 3.43 | 1.81 | 1.28 | 2.17 |
| 77 | 4.10 | Cl 60% | 2.40 | 1.37 | 1.19 | 1.65 |
| 78 | 4.14 | Cl 61% | 1.53 | 2.23 | 1.69 | 1.82 |
| 79 | 4.17 | Cl 72% | 2.05 | 1.50 | 1.56 | 1.70 |
| 80 | 4.21 | Ba 48% | 1.44 | 2.15 | 1.23 | 1.61 |
| 81 | 4.27 | Cl 60% | 2.09 | 1.58 | 0.88 | 1.52 |
| 82 | 4.30 | Cl 56% | 1.91 | 1.50 | 0.80 | 1.40 |
| 83 | 4.32 | Cl 69% | 2.52 | 1.36 | 1.12 | 1.66 |
| 84 | 4.41 | Cl 82% | 1.75 | 1.30 | 1.28 | 1.44 |
| 85 | 4.42 | Cl 56% | 2.12 | 1.09 | 0.98 | 1.40 |
| 86 | 4.49 | Cl 69% | 2.70 | 1.52 | 1.14 | 1.79 |
| 87 | 4.52 | Cl 62% | 1.64 | 1.32 | 1.16 | 1.38 |
| 88 | 4.53 | Cl 61% | 1.85 | 1.25 | 1.40 | 1.50 |
| 89 | 4.60 | Cl 64% | 1.75 | 1.08 | 0.97 | 1.27 |
| 90 | 4.67 | Cl 63% | 1.76 | 1.14 | 0.95 | 1.29 |
| 91 | 4.71 | Cl 52% | 1.67 | 0.69 | 1.37 | 1.25 |
| 92 | 4.75 | Cl 67% | 1.96 | 1.35 | 1.38 | 1.56 |
| 93 | 4.83 | Cl 49% | 1.68 | 0.91 | 1.51 | 1.37 |
| 94 | 4.86 | Cl 96% | 2.04 | 2.07 | 2.38 | 2.16 |
| 95 | 4.94 | Cl 89% | 1.48 | 1.66 | 2.08 | 1.74 |
| 96 | 4.96 | Cl 78% | 1.81 | 1.74 | 0.91 | 1.49 |
| 97 | 4.97 | Cl 70% | 1.46 | 1.77 | 1.70 | 1.65 |
| 98 | 5.03 | Cl 61% | 1.67 | 1.40 | 1.50 | 1.52 |
| 99 | 5.04 | Cl 48% | 1.78 | 0.64 | 1.97 | 1.46 |
| 100 | 5.11 | Cl 58% | 1.32 | 1.24 | 1.21 | 1.26 |
| 101 | 5.19 | Cl 56% | 1.39 | 1.34 | 1.06 | 1.27 |
| 102 | 5.23 | Cl 63% | 1.19 | 0.93 | 1.70 | 1.27 |
| 103 | 5.26 | Cl 79% | 1.66 | 1.59 | 1.84 | 1.70 |
| 104 | 5.32 | Cl 62% | 1.19 | 1.31 | 1.53 | 1.34 |
| 105 | 5.34 | Cl 51% | 1.38 | 1.45 | 1.14 | 1.32 |
| 106 | 5.37 | Cl 81% | 1.42 | 1.71 | 1.69 | 1.61 |
| 107 | 5.38 | Cl 62% | 1.52 | 0.97 | 1.78 | 1.42 |
| 108 | 5.44 | Cl 76% | 1.41 | 1.36 | 1.89 | 1.55 |
| 109 | 5.47 | Cl 55% | 1.28 | 1.19 | 1.61 | 1.36 |
| 110 | 5.48 | Cl 62% | 1.22 | 1.54 | 1.51 | 1.43 |
| 111 | 5.56 | Cl 76% | 1.43 | 2.18 | 1.68 | 1.77 |
| 112 | 5.60 | Cl 71% | 1.76 | 1.23 | 1.47 | 1.48 |
| 113 | 5.63 | Cl 67% | 1.54 | 1.28 | 1.74 | 1.52 |
| 114 | 5.64 | Cl 70% | 1.37 | 1.30 | 1.66 | 1.44 |
| 115 | 5.68 | Cl 70% | 1.38 | 1.32 | 1.51 | 1.40 |
| 116 | 5.75 | Cl 65% | 1.58 | 1.24 | 1.57 | 1.46 |
| 117 | 5.79 | Cl 76% | 1.78 | 1.02 | 1.66 | 1.49 |
| 118 | 5.81 | Cl 88% | 1.71 | 1.42 | 1.09 | 1.41 |
| 119 | 5.86 | Cl 75% | 1.49 | 1.54 | 0.93 | 1.32 |
| 120 | 5.91 | Cl 82% | 1.48 | 0.96 | 1.76 | 1.40 |
| 121 | 5.97 | Cl 75% | 1.35 | 0.95 | 1.70 | 1.33 |
| 122 | 6.00 | Cl 66% | 1.30 | 1.13 | 1.65 | 1.36 |
| 123 | 6.08 | Cl 83% | 1.78 | 1.29 | 2.07 | 1.71 |
| 124 | 6.10 | Cl 44% | 1.28 | 1.22 | 1.11 | 1.20 |
| 125 | 6.13 | Cl 81% | 1.64 | 1.31 | 1.64 | 1.53 |
| 126 | 6.18 | Cl 71% | 1.59 | 1.09 | 1.60 | 1.43 |
| 127 | 6.24 | Cl 48% | 1.31 | 1.20 | 1.17 | 1.23 |
| 128 | 6.30 | Cl 49% | 1.56 | 0.85 | 1.42 | 1.28 |
| 129 | 6.36 | Cl 73% | 1.66 | 1.02 | 1.42 | 1.37 |
| 130 | 6.37 | Cl 73% | 1.79 | 1.45 | 1.43 | 1.56 |
| 131 | 6.40 | Cl 76% | 1.48 | 1.20 | 1.61 | 1.43 |
| 132 | 6.45 | Cl 71% | 2.12 | 1.20 | 0.76 | 1.36 |
| 133 | 6.73 | Cl 86% | 1.61 | 0.94 | 1.35 | 1.30 |
| 134 | 6.85 | Cl 86% | 2.14 | 1.57 | 1.90 | 1.87 |
| 135 | 6.89 | Mg 63% | 1.50 | 1.21 | 0.19 | 0.96 |
| 136 | 7.22 | Cl 91% | 1.64 | 1.32 | 1.73 | 1.56 |
| 137 | 7.42 | Mg 71% | 1.02 | 1.58 | 1.04 | 1.21 |
| 138 | 7.46 | Mg 73% | 1.63 | 0.40 | 1.61 | 1.21 |
| 139 | 7.63 | Mg 80% | 0.92 | 2.22 | 2.16 | 1.77 |
| 140 | 7.78 | Mg 74% | 0.76 | 0.79 | 2.05 | 1.20 |
| 141 | 7.93 | Mg 70% | 1.29 | 0.91 | 1.17 | 1.12 |
| 142 | 8.34 | Mg 71% | 0.01 | 0.26 | 2.48 | 0.92 |
| 143 | 8.74 | Mg 76% | 0.10 | 0.36 | 2.17 | 0.88 |
| 144 | 9.31 | Mg 75% | 0.06 | 0.87 | 1.64 | 0.86 |
| 145 | 9.49 | Mg 75% | 0.30 | 1.03 | 1.78 | 1.04 |
| 146 | 9.68 | Mg 76% | 0.20 | 0.28 | 1.95 | 0.81 |
| 147 | 10.22 | Mg 49% | 0.40 | 0.05 | 1.28 | 0.58 |
| 148 | 10.81 | Be 63% | 0.30 | 0.39 | 0.74 | 0.47 |
| 149 | 11.18 | Be 71% | 0.70 | 0.34 | 0.51 | 0.52 |
| 150 | 13.83 | Be 89% | 0.92 | 0.22 | 0.47 | 0.54 |
| 151 | 14.92 | Be 89% | 0.74 | 0.90 | 0.73 | 0.79 |
| 152 | 16.44 | Be 91% | 0.69 | 1.28 | 0.52 | 0.83 |
| 153 | 16.72 | Be 92% | 0.43 | 0.82 | 0.68 | 0.65 |

Over the whole mesh, with the branches numbered by frequency at each wave vector:

| Branch | Range (THz) | Mean γ | Its standard deviation | Heat capacity at 300 K (k) | Mostly |
| --- | --- | --- | --- | --- | --- |
| 1 | 0.16 to 1.07 | −4.17 | 4.95 | 0.999 | Ba 46% |
| 2 | 0.20 to 1.15 | 1.41 | 1.01 | 0.998 | Ba 57% |
| 3 | 0.35 to 1.25 | 0.39 | 1.75 | 0.998 | Ba 55% |
| 4 | 0.76 to 1.29 | 1.27 | 0.97 | 0.997 | Ba 62% |
| 5 | 0.81 to 1.36 | 1.43 | 1.38 | 0.997 | Ba 65% |
| 6 | 1.12 to 1.40 | 1.41 | 0.97 | 0.997 | Ba 65% |
| 7 | 1.21 to 1.43 | 1.75 | 0.68 | 0.996 | Ba 66% |
| 8 | 1.29 to 1.46 | 1.76 | 0.39 | 0.996 | Ba 68% |
| 9 | 1.33 to 1.51 | 1.77 | 0.42 | 0.996 | Ba 69% |
| 10 | 1.39 to 1.58 | 1.54 | 0.47 | 0.995 | Ba 70% |
| 11 | 1.44 to 1.62 | 1.52 | 0.44 | 0.995 | Ba 70% |
| 12 | 1.47 to 1.67 | 1.53 | 0.43 | 0.995 | Ba 70% |
| 13 | 1.52 to 1.70 | 1.62 | 0.27 | 0.994 | Ba 71% |
| 14 | 1.57 to 1.74 | 1.58 | 0.27 | 0.994 | Ba 71% |
| 15 | 1.60 to 1.78 | 1.53 | 0.30 | 0.994 | Ba 70% |
| 16 | 1.67 to 1.82 | 1.55 | 0.29 | 0.994 | Ba 70% |
| 17 | 1.71 to 1.86 | 1.57 | 0.28 | 0.993 | Ba 70% |
| 18 | 1.74 to 1.90 | 1.52 | 0.23 | 0.993 | Ba 69% |
| 19 | 1.79 to 1.94 | 1.43 | 0.26 | 0.993 | Ba 67% |
| 20 | 1.84 to 1.97 | 1.44 | 0.24 | 0.992 | Ba 66% |
| 21 | 1.89 to 2.02 | 1.35 | 0.26 | 0.992 | Ba 66% |
| 22 | 1.94 to 2.06 | 1.42 | 0.23 | 0.992 | Ba 65% |
| 23 | 1.98 to 2.10 | 1.38 | 0.23 | 0.991 | Ba 65% |
| 24 | 2.03 to 2.13 | 1.45 | 0.21 | 0.991 | Ba 65% |
| 25 | 2.08 to 2.18 | 1.51 | 0.18 | 0.990 | Ba 64% |
| 26 | 2.12 to 2.22 | 1.49 | 0.19 | 0.990 | Ba 61% |
| 27 | 2.18 to 2.26 | 1.43 | 0.20 | 0.990 | Ba 58% |
| 28 | 2.22 to 2.30 | 1.42 | 0.21 | 0.989 | Ba 57% |
| 29 | 2.26 to 2.35 | 1.48 | 0.20 | 0.989 | Ba 55% |
| 30 | 2.31 to 2.42 | 1.51 | 0.17 | 0.988 | Ba 54% |
| 31 | 2.33 to 2.45 | 1.49 | 0.19 | 0.988 | Ba 55% |
| 32 | 2.40 to 2.51 | 1.50 | 0.16 | 0.987 | Ba 54% |
| 33 | 2.45 to 2.54 | 1.56 | 0.17 | 0.987 | Ba 53% |
| 34 | 2.50 to 2.61 | 1.54 | 0.16 | 0.986 | Ba 53% |
| 35 | 2.54 to 2.66 | 1.59 | 0.21 | 0.986 | Ba 50% |
| 36 | 2.59 to 2.73 | 1.59 | 0.19 | 0.985 | Ba 49% |
| 37 | 2.63 to 2.77 | 1.62 | 0.18 | 0.985 | Ba 48% |
| 38 | 2.70 to 2.82 | 1.62 | 0.16 | 0.984 | Ba 41% |
| 39 | 2.74 to 2.87 | 1.62 | 0.17 | 0.983 | Ba 39% |
| 40 | 2.80 to 2.91 | 1.66 | 0.24 | 0.983 | Ba 37% |
| 41 | 2.85 to 2.94 | 1.66 | 0.20 | 0.982 | Cl 41% |
| 42 | 2.89 to 2.98 | 1.63 | 0.17 | 0.982 | Cl 38% |
| 43 | 2.94 to 3.03 | 1.59 | 0.16 | 0.981 | Ba 39% |
| 44 | 2.98 to 3.09 | 1.56 | 0.14 | 0.981 | Ba 38% |
| 45 | 3.02 to 3.14 | 1.51 | 0.12 | 0.980 | Cl 36% |
| 46 | 3.07 to 3.19 | 1.51 | 0.12 | 0.979 | Cl 38% |
| 47 | 3.12 to 3.23 | 1.61 | 0.15 | 0.979 | Cl 42% |
| 48 | 3.16 to 3.27 | 1.72 | 0.14 | 0.978 | Cl 48% |
| 49 | 3.18 to 3.30 | 1.75 | 0.15 | 0.978 | Cl 53% |
| 50 | 3.23 to 3.33 | 1.74 | 0.15 | 0.977 | Cl 55% |
| 51 | 3.26 to 3.37 | 1.73 | 0.17 | 0.977 | Cl 61% |
| 52 | 3.30 to 3.40 | 1.75 | 0.17 | 0.976 | Cl 63% |
| 53 | 3.35 to 3.42 | 1.63 | 0.16 | 0.976 | Cl 64% |
| 54 | 3.38 to 3.46 | 1.60 | 0.21 | 0.975 | Cl 64% |
| 55 | 3.42 to 3.50 | 1.63 | 0.19 | 0.975 | Cl 63% |
| 56 | 3.44 to 3.54 | 1.62 | 0.19 | 0.975 | Cl 65% |
| 57 | 3.47 to 3.57 | 1.60 | 0.17 | 0.974 | Cl 62% |
| 58 | 3.49 to 3.58 | 1.61 | 0.13 | 0.974 | Cl 61% |
| 59 | 3.52 to 3.62 | 1.61 | 0.10 | 0.973 | Cl 61% |
| 60 | 3.55 to 3.63 | 1.61 | 0.11 | 0.973 | Cl 61% |
| 61 | 3.58 to 3.69 | 1.58 | 0.13 | 0.972 | Cl 62% |
| 62 | 3.63 to 3.70 | 1.57 | 0.13 | 0.972 | Cl 62% |
| 63 | 3.65 to 3.73 | 1.64 | 0.13 | 0.972 | Cl 64% |
| 64 | 3.68 to 3.75 | 1.66 | 0.10 | 0.971 | Cl 62% |
| 65 | 3.72 to 3.77 | 1.68 | 0.13 | 0.971 | Cl 65% |
| 66 | 3.75 to 3.81 | 1.74 | 0.15 | 0.970 | Cl 67% |
| 67 | 3.77 to 3.84 | 1.78 | 0.14 | 0.970 | Cl 69% |
| 68 | 3.81 to 3.87 | 1.76 | 0.11 | 0.969 | Cl 69% |
| 69 | 3.84 to 3.89 | 1.76 | 0.14 | 0.969 | Cl 69% |
| 70 | 3.87 to 3.93 | 1.79 | 0.15 | 0.968 | Cl 71% |
| 71 | 3.90 to 3.95 | 1.81 | 0.14 | 0.968 | Cl 73% |
| 72 | 3.92 to 4.00 | 1.81 | 0.14 | 0.967 | Cl 72% |
| 73 | 3.97 to 4.03 | 1.80 | 0.14 | 0.967 | Cl 72% |
| 74 | 4.00 to 4.05 | 1.75 | 0.17 | 0.966 | Cl 70% |
| 75 | 4.03 to 4.09 | 1.71 | 0.12 | 0.966 | Cl 70% |
| 76 | 4.05 to 4.12 | 1.70 | 0.14 | 0.965 | Cl 69% |
| 77 | 4.08 to 4.15 | 1.72 | 0.12 | 0.965 | Cl 69% |
| 78 | 4.12 to 4.18 | 1.66 | 0.12 | 0.964 | Cl 69% |
| 79 | 4.16 to 4.22 | 1.66 | 0.11 | 0.963 | Cl 69% |
| 80 | 4.18 to 4.25 | 1.62 | 0.11 | 0.963 | Cl 68% |
| 81 | 4.22 to 4.29 | 1.55 | 0.11 | 0.962 | Cl 68% |
| 82 | 4.25 to 4.32 | 1.51 | 0.12 | 0.962 | Cl 65% |
| 83 | 4.27 to 4.36 | 1.50 | 0.11 | 0.961 | Cl 66% |
| 84 | 4.33 to 4.41 | 1.48 | 0.09 | 0.960 | Cl 62% |
| 85 | 4.36 to 4.48 | 1.44 | 0.13 | 0.959 | Cl 60% |
| 86 | 4.39 to 4.51 | 1.43 | 0.17 | 0.959 | Cl 60% |
| 87 | 4.44 to 4.60 | 1.31 | 0.10 | 0.958 | Cl 57% |
| 88 | 4.48 to 4.66 | 1.30 | 0.14 | 0.957 | Cl 59% |
| 89 | 4.56 to 4.71 | 1.36 | 0.11 | 0.955 | Cl 63% |
| 90 | 4.64 to 4.77 | 1.41 | 0.12 | 0.954 | Cl 64% |
| 91 | 4.69 to 4.81 | 1.42 | 0.12 | 0.954 | Cl 63% |
| 92 | 4.73 to 4.84 | 1.52 | 0.16 | 0.953 | Cl 67% |
| 93 | 4.78 to 4.89 | 1.44 | 0.13 | 0.952 | Cl 64% |
| 94 | 4.83 to 4.92 | 1.49 | 0.21 | 0.951 | Cl 65% |
| 95 | 4.87 to 4.96 | 1.51 | 0.15 | 0.950 | Cl 65% |
| 96 | 4.91 to 5.00 | 1.52 | 0.14 | 0.949 | Cl 66% |
| 97 | 4.97 to 5.04 | 1.53 | 0.11 | 0.948 | Cl 68% |
| 98 | 5.00 to 5.10 | 1.48 | 0.14 | 0.947 | Cl 65% |
| 99 | 5.04 to 5.15 | 1.49 | 0.14 | 0.946 | Cl 66% |
| 100 | 5.11 to 5.20 | 1.43 | 0.13 | 0.945 | Cl 60% |
| 101 | 5.15 to 5.22 | 1.43 | 0.18 | 0.945 | Cl 65% |
| 102 | 5.21 to 5.26 | 1.50 | 0.12 | 0.943 | Cl 67% |
| 103 | 5.24 to 5.30 | 1.49 | 0.12 | 0.943 | Cl 67% |
| 104 | 5.28 to 5.34 | 1.49 | 0.14 | 0.942 | Cl 68% |
| 105 | 5.30 to 5.39 | 1.51 | 0.10 | 0.941 | Cl 70% |
| 106 | 5.34 to 5.42 | 1.45 | 0.10 | 0.940 | Cl 69% |
| 107 | 5.37 to 5.46 | 1.44 | 0.09 | 0.940 | Cl 69% |
| 108 | 5.42 to 5.51 | 1.50 | 0.11 | 0.939 | Cl 72% |
| 109 | 5.45 to 5.53 | 1.48 | 0.12 | 0.938 | Cl 71% |
| 110 | 5.48 to 5.57 | 1.39 | 0.11 | 0.937 | Cl 67% |
| 111 | 5.55 to 5.62 | 1.50 | 0.12 | 0.936 | Cl 72% |
| 112 | 5.58 to 5.64 | 1.50 | 0.09 | 0.935 | Cl 72% |
| 113 | 5.61 to 5.68 | 1.51 | 0.07 | 0.935 | Cl 73% |
| 114 | 5.65 to 5.70 | 1.48 | 0.07 | 0.934 | Cl 72% |
| 115 | 5.68 to 5.76 | 1.43 | 0.10 | 0.933 | Cl 64% |
| 116 | 5.72 to 5.78 | 1.43 | 0.08 | 0.932 | Cl 67% |
| 117 | 5.76 to 5.83 | 1.46 | 0.07 | 0.931 | Cl 71% |
| 118 | 5.79 to 5.87 | 1.42 | 0.09 | 0.931 | Cl 70% |
| 119 | 5.83 to 5.91 | 1.37 | 0.08 | 0.930 | Cl 67% |
| 120 | 5.86 to 5.95 | 1.37 | 0.08 | 0.929 | Cl 68% |
| 121 | 5.90 to 6.00 | 1.34 | 0.07 | 0.928 | Cl 68% |
| 122 | 5.95 to 6.05 | 1.37 | 0.07 | 0.927 | Cl 66% |
| 123 | 5.99 to 6.09 | 1.38 | 0.11 | 0.926 | Cl 54% |
| 124 | 6.07 to 6.13 | 1.43 | 0.10 | 0.924 | Cl 68% |
| 125 | 6.12 to 6.22 | 1.41 | 0.09 | 0.923 | Cl 71% |
| 126 | 6.16 to 6.27 | 1.53 | 0.13 | 0.921 | Cl 74% |
| 127 | 6.21 to 6.32 | 1.49 | 0.10 | 0.920 | Cl 73% |
| 128 | 6.27 to 6.38 | 1.45 | 0.15 | 0.919 | Cl 71% |
| 129 | 6.34 to 6.44 | 1.44 | 0.10 | 0.918 | Cl 71% |
| 130 | 6.38 to 6.49 | 1.42 | 0.08 | 0.916 | Cl 73% |
| 131 | 6.41 to 6.55 | 1.40 | 0.06 | 0.915 | Cl 73% |
| 132 | 6.45 to 6.59 | 1.31 | 0.06 | 0.914 | Cl 67% |
| 133 | 6.56 to 6.74 | 1.27 | 0.03 | 0.911 | Cl 80% |
| 134 | 6.85 to 6.95 | 1.76 | 0.15 | 0.905 | Cl 84% |
| 135 | 6.90 to 7.22 | 1.29 | 0.25 | 0.901 | Cl 48% |
| 136 | 7.02 to 7.33 | 1.44 | 0.20 | 0.896 | Cl 66% |
| 137 | 7.31 to 7.46 | 1.20 | 0.04 | 0.891 | Mg 73% |
| 138 | 7.47 to 7.67 | 1.25 | 0.10 | 0.887 | Mg 69% |
| 139 | 7.64 to 7.82 | 1.38 | 0.22 | 0.881 | Mg 76% |
| 140 | 7.81 to 8.03 | 1.19 | 0.09 | 0.875 | Mg 70% |
| 141 | 7.94 to 8.20 | 1.08 | 0.15 | 0.870 | Mg 70% |
| 142 | 8.35 to 8.76 | 0.91 | 0.03 | 0.857 | Mg 72% |
| 143 | 8.62 to 8.88 | 0.87 | 0.04 | 0.852 | Mg 71% |
| 144 | 9.14 to 9.40 | 0.92 | 0.04 | 0.835 | Mg 76% |
| 145 | 9.35 to 9.58 | 0.92 | 0.05 | 0.830 | Mg 72% |
| 146 | 9.68 to 9.90 | 0.83 | 0.02 | 0.817 | Mg 75% |
| 147 | 10.20 to 10.29 | 0.62 | 0.03 | 0.804 | Mg 54% |
| 148 | 10.72 to 10.85 | 0.50 | 0.01 | 0.785 | Be 65% |
| 149 | 11.16 to 11.22 | 0.50 | 0.01 | 0.771 | Be 71% |
| 150 | 13.79 to 13.95 | 0.55 | 0.00 | 0.674 | Be 89% |
| 151 | 14.87 to 14.94 | 0.78 | 0.01 | 0.636 | Be 89% |
| 152 | 16.38 to 16.59 | 0.80 | 0.03 | 0.579 | Be 92% |
| 153 | 16.67 to 16.85 | 0.67 | 0.02 | 0.568 | Be 92% |

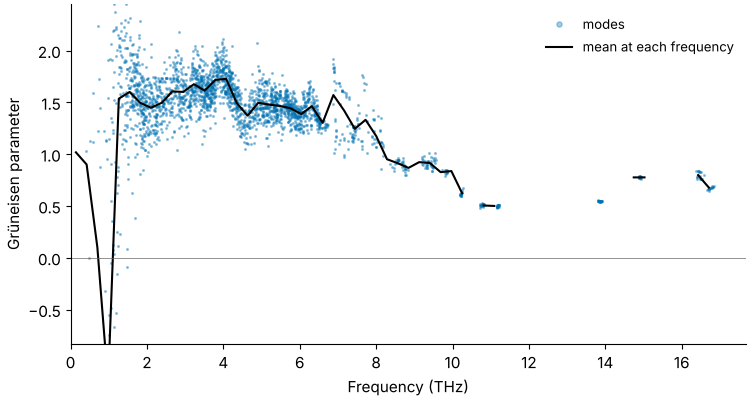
The volume Grüneisen parameters of 2,500 modes of S34 picked at random from the mesh, of which 34 lie outside the plot. A positive one softens as the crystal swells. Modes with a negative one hold 1.1% of the heat capacity at 300 K.

#### Expansion to first order

Warming at a fixed cell builds up a thermal pressure, positive in compression, whose slope with temperature is Σ c·γᵢ/V over the modes, where c is a mode's heat capacity. Letting the cell yield turns that into α = S·Σ c·γ/V. At 300 K, Cv = 2.8325 k per atom and V = 26.417 Å³ per atom, so Cv/V = 1.4804 MPa/K.

| Direction | γ, weighted by heat capacity | Thermal pressure's slope (MPa/K) | α (10⁻⁶/K) |
| --- | --- | --- | --- |
| xx | 1.355 | 2.007 | 13.49 |
| yy | 1.172 | 1.736 | 5.07 |
| zz | 1.762 | 2.608 | 35.46 |
| yz | 0.113 | 0.167 | 13.27 |
| xz | 0.041 | 0.061 | 5.51 |
| xy | −0.168 | −0.249 | −11.75 |

The first three add up to a volume coefficient of 54.0×10⁻⁶/K, and the shears are engineering strains. The tensor's principal values are 0.6, 16.5, 36.9×10⁻⁶/K. Zero-point motion alone swells the static cell by 0.60% in volume. The heat capacity at constant pressure adds T·V·α·C·α, which is 0.0768 k per atom at 300 K.

| T (K) | γ = αBV/Cv | α along a (10⁻⁶/K) | along b | along c | α volume | Volume over the static one (%) | Cp (J/(K mol of atoms)) |
| --- | --- | --- | --- | --- | --- | --- | --- |
| 30 | 1.166 | −2.19 | −9.15 | 17.23 | 7.89 | 0.608 | 4.108 |
| 40 | 1.292 | −0.60 | −8.53 | 20.61 | 14.07 | 0.619 | 6.615 |
| 50 | 1.352 | 1.38 | −7.21 | 23.07 | 20.10 | 0.636 | 9.038 |
| 75 | 1.403 | 5.74 | −3.89 | 27.35 | 32.07 | 0.702 | 13.925 |
| 100 | 1.412 | 8.55 | −1.70 | 30.12 | 39.66 | 0.792 | 17.156 |
| 125 | 1.411 | 10.26 | −0.37 | 31.98 | 44.41 | 0.898 | 19.278 |
| 150 | 1.407 | 11.33 | 0.45 | 33.26 | 47.50 | 1.013 | 20.722 |
| 200 | 1.400 | 12.53 | 1.36 | 34.79 | 51.06 | 1.261 | 22.501 |
| 250 | 1.394 | 13.14 | 1.81 | 35.62 | 52.93 | 1.521 | 23.527 |
| 300 | 1.391 | 13.49 | 2.07 | 36.11 | 54.02 | 1.789 | 24.189 |
| 350 | 1.388 | 13.70 | 2.22 | 36.42 | 54.71 | 2.061 | 24.657 |
| 400 | 1.386 | 13.85 | 2.33 | 36.62 | 55.17 | 2.335 | 25.011 |
| 450 | 1.385 | 13.95 | 2.40 | 36.77 | 55.49 | 2.612 | 25.296 |
| 500 | 1.384 | 14.02 | 2.45 | 36.87 | 55.72 | 2.890 | 25.536 |
| 600 | 1.383 | 14.11 | 2.52 | 37.01 | 56.03 | 3.449 | 25.933 |
| 700 | 1.382 | 14.17 | 2.56 | 37.10 | 56.22 | 4.010 | 26.268 |
| 800 | 1.381 | 14.21 | 2.59 | 37.16 | 56.34 | 4.573 | 26.569 |

Under 30 K the mesh is too coarse for the few modes that count. By 900 K the strain from warming has passed 1.7% in the mean or 3% in one direction, and a theory of first order gives no value.

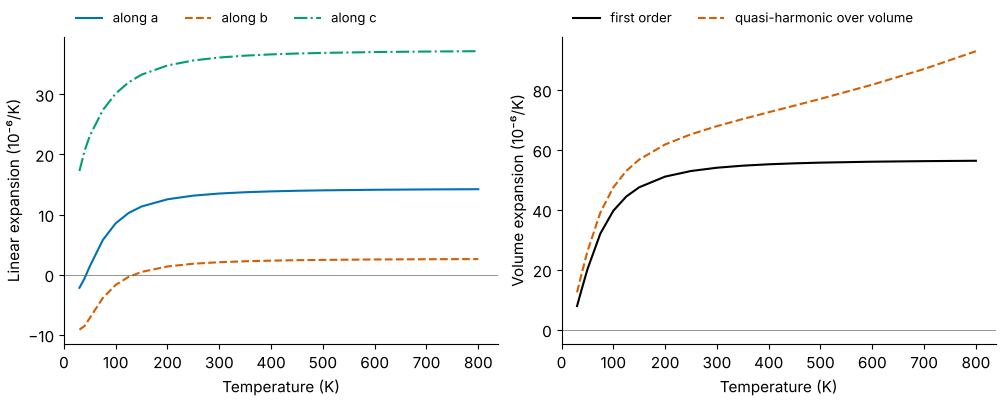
The coefficients of thermal expansion of S34, along the conventional cell's axes to first order (left) and of its volume (right). The first-order curves end before the strain from warming passes 1.7% in the mean or 3% in one direction. The quasi-harmonic curve ends where its least free energy leaves the volumes in the fit, or at 1,000 K.

#### The quasi-harmonic approximation over volume

At each of these volumes the cell's shape and the atoms were relaxed in the static potential, and the phonons were calculated again. Energies are in meV per atom, the static one being measured from the static minimum.

| Change (%) | Volume (Å³/atom) | Static energy | Static pressure (GPa) | Lowest mode (THz) | Mean (THz) | Phonons' free energy at 0 K | 300 K | 600 K | 900 K | In the fit |
| --- | --- | --- | --- | --- | --- | --- | --- | --- | --- | --- |
| −3.5 | 25.492 | 4.07 | 1.473 | 0.18 | 4.846 | 30.06 | −29.36 | −170.05 | −350.49 | yes |
| −2.0 | 25.888 | 1.28 | 0.792 | 0.17 | 4.744 | 29.43 | −31.28 | −173.75 | −356.00 | yes |
| −1.0 | 26.152 | 0.32 | 0.392 | 0.17 | 4.682 | 29.05 | −32.57 | −176.25 | −359.73 | yes |
| 0.0 | 26.417 | 0.00 | 0.000 | 0.17 | 4.622 | 28.67 | −33.63 | −178.29 | −362.77 | yes |
| 1.0 | 26.681 | 0.31 | −0.371 | 0.17 | 4.560 | 28.29 | −34.80 | −180.55 | −366.14 | yes |
| 2.0 | 26.945 | 1.21 | −0.718 | 0.16 | 4.499 | 27.91 | −36.01 | −182.89 | −369.63 | yes |
| 3.5 | 27.341 | 3.58 | −1.194 | 0.15 | 4.409 | 27.35 | −37.98 | −186.72 | −375.33 | yes |
| 5.0 | 27.737 | 7.07 | −1.620 | 0.15 | 4.326 | 26.84 | −39.75 | −190.16 | −380.47 | yes |
| 7.0 | 28.266 | 13.24 | −2.107 | 0.13 | 4.224 | 26.20 | −42.23 | −195.00 | −387.70 | yes |
| 9.5 | 28.926 | 22.72 | −2.352 | 0.84i | 4.162 | 25.84 | −43.01 | −195.87 | −388.40 | no |

Modes that are imaginary or under 0.1 THz are left out of the sums, and take their entropy with them. So the fit uses the longest run of volumes round the static one in which a real lowest mode keeps a third of its frequency, the share that is left out changes by under 0.05%, the cell relaxed, and the results lie on smooth curves.

The static energy is fitted by a third-order Birch–Murnaghan curve, which gives the calculated pressures within 0.02 GPa, and the phonons' free energy by a parabola, which misses it at 300 K by at most 0.127 meV per atom. Their sum F is least at the equilibrium volume. There B = V·∂²F/∂V², α = (∂s/∂V)/B with s the entropy, and Cp = Cv + T·V·B·α².

| T (K) | Volume (Å³/atom) | B (GPa) | α volume (10⁻⁶/K) | The same to first order | Cp (J/(K mol of atoms)) |
| --- | --- | --- | --- | --- | --- |
| 0 | 26.5752 | 37.1 | 0.0 | 0.0 | 0.000 |
| 50 | 26.5891 | 36.8 | 26.1 | 20.1 | 9.155 |
| 75 | 26.6113 | 36.5 | 39.1 | 32.1 | 14.058 |
| 100 | 26.6397 | 36.2 | 47.5 | 39.7 | 17.288 |
| 125 | 26.6737 | 35.9 | 53.0 | 44.4 | 19.406 |
| 150 | 26.7104 | 35.6 | 56.8 | 47.5 | 20.848 |
| 200 | 26.7895 | 34.9 | 61.8 | 51.1 | 22.632 |
| 250 | 26.8748 | 34.2 | 65.2 | 52.9 | 23.674 |
| 300 | 26.9649 | 33.4 | 67.9 | 54.0 | 24.365 |
| 350 | 27.0578 | 32.7 | 70.3 | 54.7 | 24.871 |
| 400 | 27.1549 | 32.0 | 72.5 | 55.2 | 25.277 |
| 450 | 27.2548 | 31.2 | 74.7 | 55.5 | 25.624 |
| 500 | 27.3588 | 30.5 | 77.0 | 55.7 | 25.940 |
| 600 | 27.5765 | 29.0 | 81.7 | 56.0 | 26.531 |
| 700 | 27.8095 | 27.4 | 86.9 | 56.2 | 27.126 |
| 800 | 28.0605 | 25.8 | 92.9 | 56.3 | 27.768 |

By 900 K the least free energy has left the volumes in the fit, and no value is given.

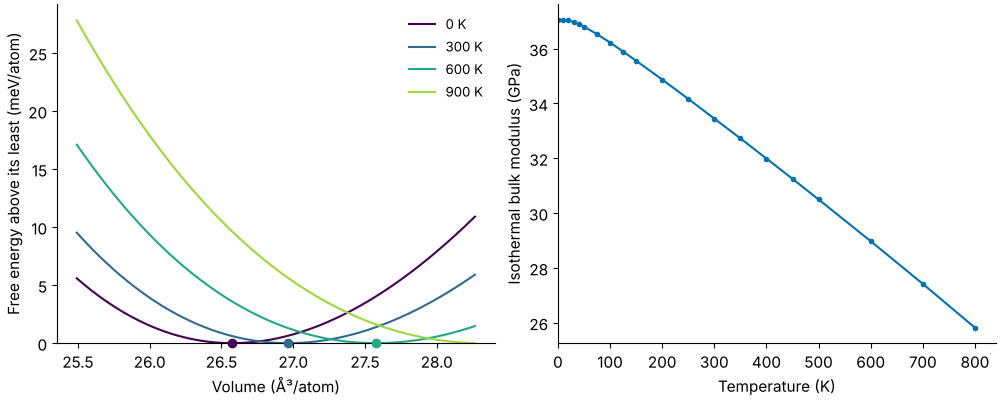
The fitted quasi-harmonic free energy of S34 against volume, each curve measured from its own lowest value, with a dot on each minimum that lies inside the range (left). The bulk modulus is the curvature at the minimum (right).

#### Error bars

A repeat of S34 in a supercell of 816 atoms had atoms that moved by 0.22 Å under one sign of the yy strain and 0.03 Å under the other, and so fell into another minimum, so it gives no value, and the results are sensitive to those settings.

The fit over volume was repeated without an outer volume.

| Fit | B (GPa) | α volume (10⁻⁶/K) |
| --- | --- | --- |
| All volumes | 33.45 | 67.89 |
| Without the smallest | 33.08 | 68.13 |
| Without the largest | 33.80 | 66.96 |

| Value | Source | Arithmetic | Change |
| --- | --- | --- | --- |
| Volume expansion, first order (10⁻⁶/K) | the two theories | 67.89 − 54.02 | 13.87 |
| Volume expansion, quasi-harmonic over volume (10⁻⁶/K) | the two theories | 54.02 − 67.89 | −13.87 |
| Volume expansion, quasi-harmonic over volume (10⁻⁶/K) | the fit's range | 66.96 − 67.89 | −0.93 |
| Grüneisen parameter, αBV/Cv | the two theories | 13.87 × 0.0257, which is BV/Cv in 10⁶ K | 0.36 |
| Cp (J/(K mol of atoms)) | the expansion's bar | 2 × 13.87/54.02 × 0.64, which is Cp − Cv | 0.33 |
| Bulk modulus, quasi-harmonic over volume (GPa) | the fit's range | 33.08 − 33.45 | −0.37 |

A value's bar is the root of the sum of the squares of its changes, and at least one in the last place that is printed.

### The polymorph's values

| At 300 K | Value | Error bar | The bar covers |
| --- | --- | --- | --- |
| Volume expansion, first order (10⁻⁶/K) | 54.0 | ±13.9 | the two theories |
| Volume expansion, quasi-harmonic over volume (10⁻⁶/K) | 67.9 | ±13.9 | the two theories; the fit's range |
| Grüneisen parameter, αBV/Cv | 1.39 | ±0.36 | the two theories |
| Cp (J/(K mol of atoms)) | 24.19 | ±0.33 | the expansion's bar |
| Vibrational entropy (J/(K mol of atoms)) | 37.25 | not calculated | nothing |
| Static bulk modulus (GPa) | 38.1 | not calculated | nothing |
| Bulk modulus, quasi-harmonic over volume (GPa) | 33.4 | ±0.4 | the fit's range |
| Cp (J/(g K)) | 0.393 | ±0.005 | the expansion's bar |
| Debye temperature of the hot limit, from the mean square frequency (K) | 334 | not calculated | nothing |

The linear expansion of S34 at 300 K, to first order and in 10⁻⁶/K, is:

| Run | Along a | Along b | Along c | Least principal value | Middle | Greatest |
| --- | --- | --- | --- | --- | --- | --- |
| Main | 13.5 | 2.1 | 36.1 | 0.6 | 16.5 | 36.9 |

As a test, six supercells were drawn from the harmonic phonons' own distribution of displacements, with zero-point motion. This is the rms force that the harmonic constants miss in them, as a share of the whole, at the first of 100, 300 and 600 K where it passes 40%. The test's supercell is smaller than the phonons', and has harmonic constants of its own. A large share need not shift an element's mean frequency much.

| T (K) | All atoms of S34 | Be | Mg | Cl | As | Ba |
| --- | --- | --- | --- | --- | --- | --- |
| 600 | 44% | 32% | 47% | 44% | 37% | 47% |

No bar covers anharmonicity beyond the quasi-harmonic level or the functional's error. A repeat of S34 in a supercell of 816 atoms had atoms that moved by 0.22 Å under one sign of the yy strain and 0.03 Å under the other, and so fell into another minimum, so it gives no value, and the results are sensitive to those settings. In S34 44% of the rms force at 600 K isn't harmonic, so its values at that temperature and above are rough. No separate long-range electric term is added to the phonons, so the splitting of longitudinal from transverse optical modes is missing at Γ and rough near it. Values above room temperature assume that the phase survives.

## Inelastic neutron scattering of polymorph S34

The phonons here are calculated in the learned interatomic potential that was used for the structure search.

A neutron that creates a phonon loses that phonon's energy, so the scattering at each momentum transfer Q maps the spectrum. For one mode of angular frequency ω and eigenvector e, the strength is |Σ b·exp(−Q·U·Q/2)·(Q·e)/√m|²·(n + 1)·ħ/(2ω). Σ runs over the primitive cell's N atoms, b is the natural element's coherent scattering length in pymatgen's table, U the atom's mean square displacement, m its mass and n the mode's occupation. The dynamical matrix is taken at Q with the atoms' positions in its phases, so e already holds the phase factor through which the atoms interfere. S(Q, E) is the sum of the strengths in an energy bin, averaged over the directions of Q, and divided by N and by the bin's width. Modes under 0.1 THz are left out.

### Polymorph S34

The phonons are the learned potential's, from a supercell of 1530 atoms. In each of 40 shells of Q, 0.25 1/Å thick, 100 vectors were drawn at random. The table gives S(Q, E) in thousandths of fm² per meV and atom, averaged over ranges of Q in 1/Å. Empty rows are skipped. Below the optical modes the scattering comes from few of the vectors, and is the least sure. Warming fills the low modes, but its thermal factor also weakens every one-phonon line, so the warm spectrum can lie under the cold one at high energies.

| Energy (meV) | 20 K, Q 0 to 2 | 20 K, Q 2 to 4 | 20 K, Q 4 to 6 | 20 K, Q 6 to 8 | 20 K, Q 8 to 10 | 300 K, Q 2 to 10 |
| --- | --- | --- | --- | --- | --- | --- |
| 0.0 to 1.8 | 0.4 | 11.7 | 18.0 | 62.2 | 88.1 | 232.1 |
| 1.8 to 3.6 | 1.6 | 24.2 | 78.8 | 152.4 | 228.5 | 462.5 |
| 3.6 to 5.4 | 5.3 | 70.9 | 181.6 | 310.3 | 471.9 | 687.0 |
| 5.4 to 7.2 | 6.5 | 79.8 | 196.9 | 343.6 | 522.9 | 632.9 |
| 7.2 to 9.1 | 5.6 | 64.4 | 163.9 | 286.1 | 426.7 | 434.3 |
| 9.1 to 10.9 | 5.8 | 55.8 | 135.5 | 246.1 | 363.0 | 297.8 |
| 10.9 to 12.7 | 7.5 | 63.1 | 156.7 | 288.8 | 411.4 | 285.0 |
| 12.7 to 14.5 | 12.2 | 99.1 | 248.7 | 440.0 | 622.3 | 399.8 |
| 14.5 to 16.3 | 16.1 | 125.7 | 314.1 | 537.4 | 782.1 | 477.0 |
| 16.3 to 18.1 | 14.2 | 103.3 | 258.4 | 455.9 | 653.4 | 375.9 |
| 18.1 to 19.9 | 7.5 | 55.6 | 146.4 | 248.9 | 360.7 | 198.0 |
| 19.9 to 21.7 | 10.0 | 63.3 | 164.1 | 294.4 | 429.8 | 219.6 |
| 21.7 to 23.6 | 11.8 | 72.9 | 187.2 | 331.9 | 483.9 | 238.2 |
| 23.6 to 25.4 | 9.5 | 55.0 | 139.5 | 255.8 | 379.6 | 178.4 |
| 25.4 to 27.2 | 7.4 | 42.5 | 106.4 | 196.6 | 292.9 | 134.9 |
| 27.2 to 29.0 | 2.2 | 11.9 | 32.0 | 55.1 | 85.8 | 38.3 |
| 29.0 to 30.8 | 1.9 | 9.2 | 25.2 | 43.7 | 67.1 | 29.0 |
| 30.8 to 32.6 | 1.1 | 6.2 | 16.5 | 30.7 | 43.6 | 18.3 |
| 32.6 to 34.4 | 1.0 | 5.0 | 13.1 | 23.2 | 35.0 | 13.7 |
| 34.4 to 36.2 | 0.9 | 4.7 | 11.9 | 22.0 | 31.1 | 12.8 |
| 36.2 to 38.1 | 0.3 | 2.0 | 4.3 | 8.9 | 12.6 | 5.0 |
| 38.1 to 39.9 | 1.0 | 3.9 | 11.4 | 21.4 | 30.2 | 11.4 |
| 39.9 to 41.7 | 0.5 | 2.4 | 6.6 | 12.1 | 17.0 | 6.4 |
| 41.7 to 43.5 | 0.7 | 4.3 | 11.2 | 19.5 | 26.7 | 10.7 |
| 43.5 to 45.3 | 1.3 | 6.9 | 17.7 | 29.9 | 42.6 | 17.7 |
| 45.3 to 47.1 | 1.3 | 7.0 | 17.7 | 31.3 | 42.4 | 17.9 |
| 56.2 to 58.0 | 1.2 | 7.0 | 17.9 | 29.8 | 43.3 | 17.1 |
| 59.8 to 61.6 | 0.4 | 2.3 | 5.7 | 10.4 | 13.3 | 5.6 |
| 61.6 to 63.4 | 0.7 | 4.1 | 10.7 | 18.6 | 24.9 | 10.2 |
| 67.0 to 68.9 | 1.1 | 5.7 | 16.0 | 25.2 | 37.3 | 14.6 |
| 68.9 to 70.7 | 1.0 | 6.5 | 15.3 | 27.0 | 34.6 | 14.5 |

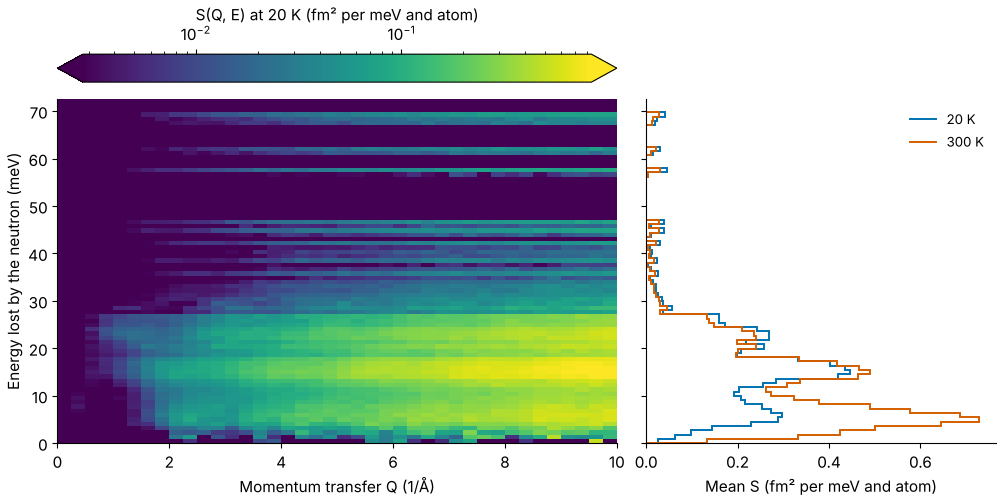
The coherent one-phonon scattering by a powder of S34 at 20 K (left, on a logarithmic scale), and its mean over Q from 2 to 10 1/Å at two temperatures (right). The speckle comes from sampling 100 vectors in each shell of Q.

These are the peaks of the mean spectrum at 20 K. A peak is a bin, 0.91 meV wide, that stands over three combined standard errors above the dip between it and any higher one. The search starts after the first bin that lies wholly above 0.1 THz, and at most the ten highest are listed.

| Energy (meV) | THz | S (fm² per meV and atom) | Standard error of S over ten batches of directions |
| --- | --- | --- | --- |
| 5.9 | 1.42 | 0.2977 | ±0.0028 |
| 14.9 | 3.61 | 0.4452 | ±0.0022 |
| 20.4 | 4.93 | 0.2572 | ±0.0027 |
| 22.2 | 5.37 | 0.2696 | ±0.0033 |
| 28.5 | 6.90 | 0.0554 | ±0.0010 |
| 42.1 | 10.19 | 0.0309 | ±0.0006 |
| 44.8 | 10.84 | 0.0386 | ±0.0007 |
| 46.7 | 11.28 | 0.0394 | ±0.0010 |
| 57.5 | 13.91 | 0.0445 | ±0.0012 |
| 69.3 | 16.76 | 0.0417 | ±0.0006 |

### Limits

As a test, six supercells were drawn from the harmonic phonons' own distribution of displacements, with zero-point motion. This is the rms force that the harmonic constants miss in them, as a share of the whole, at the first of 100, 300 and 600 K where it passes 40%. The test's supercell is smaller than the phonons', and has harmonic constants of its own. A large share need not shift an element's mean frequency much.

| T (K) | All atoms of S34 | Be | Mg | Cl | As | Ba |
| --- | --- | --- | --- | --- | --- | --- |
| 600 | 44% | 32% | 47% | 44% | 37% | 47% |

The bars cover the sampling alone. Incoherent scattering, absorption, scattering by several phonons and the modes' widths are left out, as is which Q and E an instrument can reach. In S34 44% of the rms force at 600 K isn't harmonic, so its values at that temperature and above are rough. No separate long-range electric term is added to the phonons, so the splitting of longitudinal from transverse optical modes is missing at Γ and rough near it.

## Powder patterns and thermal motion of polymorph S34

DFT here is VASP in r²SCAN+rVV10.

The phonons here are calculated in the learned interatomic potential that was used for the structure search.

A powder pattern is how a laboratory would recognise the phase. The lines' places follow from the cell by Bragg's law, λ = 2d sin θ, and their strengths from the structure factor F = Σ f·exp(−2π² g·U·g)·exp(2πi g·r), summed over the atoms. Here g is the reciprocal vector of length 1/d, r an atom's place, U its tensor of mean square displacements, and f its scattering strength. For X-rays f starts at the atomic number and falls with sin θ/λ, and for neutrons it's a fixed length, which doesn't grow with the atomic number. Both come from standard tables for neutral, natural atoms. The wavelength is set to λ = 1.5406 Å (copper Kα₁) throughout.

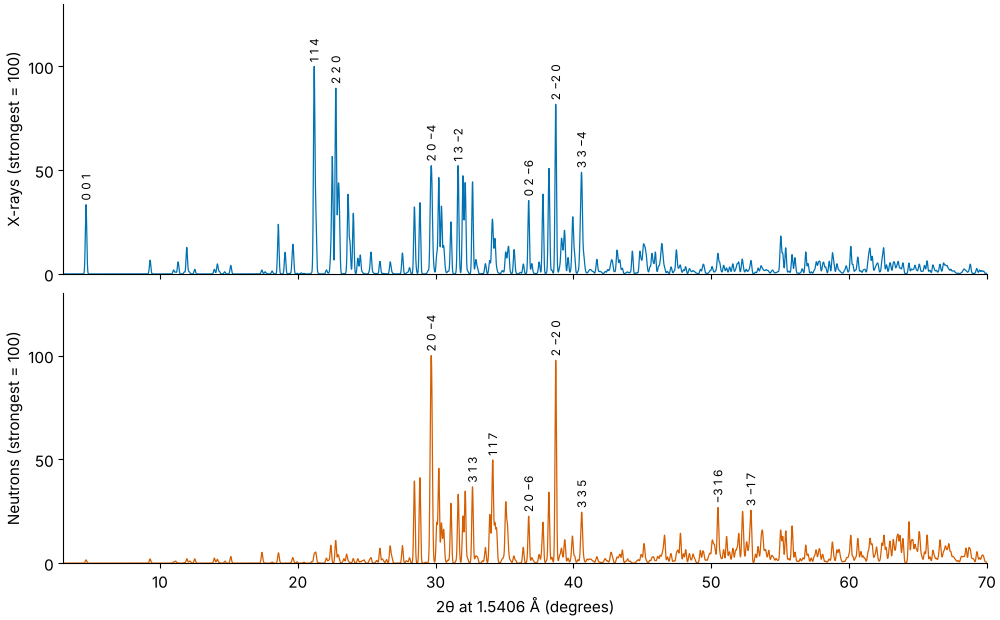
The calculated powder pattern of S34, for X-rays (top) and neutrons (bottom). Lines are given a full width of 0.12°, and some strong peaks are labelled, in the conventional cell of S34, by the reflection that adds the most at their top.

### Polymorph S34

DFT's static cell, in P1, has a = 9.000, b = 9.155 and c = 18.854 Å, with α = 86.7°, β = 87.0° and γ = 61.3°. The thermal strain comes from the learned potential's phonons in twelve strained cells. To first order it is the elastic compliance times Σ E·γ/V, where E is a mode's energy with its zero-point part, γ its Grüneisen tensor and V the volume. At 300 K that gives 0.46%, 0.10% and 1.16% along a, b and c. The cell then has a = 9.041, b = 9.164 and c = 19.073 Å, with α = 86.5°, β = 86.9° and γ = 61.4°, which is 1.8% larger in volume. The fractional coordinates are left as DFT's.

#### Thermal motion

An atom of mass m has U = Σ E·e·e*/(m·ω²), averaged over the mesh's wave vectors and summed over the branches, where E is a mode's energy with its zero-point part and e the atom's part of its eigenvector. These come from the learned potential's harmonic phonons, on a mesh of 10×10×4. A finite mesh misses a little of the longest waves' motion. At 300 K the distinct sites have the following, in Å², with B = 8π²U for the mean.

| Element and Wyckoff letter | x | y | z | Least U | Middle | Greatest | Mean U | B |
| --- | --- | --- | --- | --- | --- | --- | --- | --- |
| Be a | 0.7611 | 0.4667 | 0.9813 | 0.0118 | 0.0131 | 0.0168 | 0.0139 | 1.10 |
| Be a | 0.5090 | 0.0908 | 0.9628 | 0.0120 | 0.0137 | 0.0167 | 0.0141 | 1.12 |
| Mg a | 0.2742 | 0.9931 | 0.0314 | 0.0115 | 0.0163 | 0.0221 | 0.0166 | 1.31 |
| Mg a | 0.7707 | 0.0824 | 0.0606 | 0.0132 | 0.0148 | 0.0388 | 0.0222 | 1.76 |
| Mg a | 0.4716 | 0.4608 | 0.1022 | 0.0127 | 0.0161 | 0.0332 | 0.0206 | 1.63 |
| Mg a | 0.1589 | 0.3497 | 0.9669 | 0.0138 | 0.0165 | 0.0294 | 0.0199 | 1.57 |
| Mg a | 0.9764 | 0.1824 | 0.9023 | 0.0104 | 0.0152 | 0.0242 | 0.0166 | 1.31 |
| Mg a | 0.5168 | 0.7475 | 0.8894 | 0.0113 | 0.0134 | 0.0276 | 0.0174 | 1.38 |
| Mg a | 0.7913 | 0.7383 | 0.9838 | 0.0120 | 0.0151 | 0.0196 | 0.0156 | 1.23 |
| Cl a | 0.9222 | 0.6588 | 0.5658 | 0.0115 | 0.0161 | 0.0167 | 0.0148 | 1.16 |
| Cl a | 0.1185 | 0.8551 | 0.4626 | 0.0115 | 0.0167 | 0.0179 | 0.0154 | 1.21 |
| Cl a | 0.7071 | 0.9470 | 0.4100 | 0.0155 | 0.0166 | 0.0223 | 0.0181 | 1.43 |
| Cl a | 0.9654 | 0.2030 | 0.3390 | 0.0157 | 0.0168 | 0.0213 | 0.0179 | 1.42 |
| Cl a | 0.8893 | 0.6251 | 0.2835 | 0.0123 | 0.0146 | 0.0163 | 0.0144 | 1.14 |
| Cl a | 0.2118 | 0.4382 | 0.4110 | 0.0151 | 0.0160 | 0.0254 | 0.0188 | 1.49 |
| Cl a | 0.1149 | 0.8360 | 0.6569 | 0.0115 | 0.0160 | 0.0169 | 0.0148 | 1.17 |
| Cl a | 0.6082 | 0.3441 | 0.6573 | 0.0112 | 0.0158 | 0.0176 | 0.0149 | 1.17 |
| Cl a | 0.5071 | 0.7443 | 0.5632 | 0.0146 | 0.0201 | 0.0316 | 0.0221 | 1.75 |
| Cl a | 0.0109 | 0.2405 | 0.5657 | 0.0142 | 0.0200 | 0.0304 | 0.0215 | 1.70 |
| Cl a | 0.9378 | 0.1548 | 0.7742 | 0.0125 | 0.0165 | 0.0189 | 0.0160 | 1.26 |
| Cl a | 0.1862 | 0.4143 | 0.7162 | 0.0144 | 0.0170 | 0.0184 | 0.0166 | 1.31 |
| Cl a | 0.7858 | 0.0303 | 0.1965 | 0.0150 | 0.0156 | 0.0244 | 0.0183 | 1.45 |
| Cl a | 0.2845 | 0.5214 | 0.2069 | 0.0136 | 0.0144 | 0.0187 | 0.0156 | 1.23 |
| Cl a | 0.4665 | 0.7036 | 0.3418 | 0.0154 | 0.0200 | 0.0207 | 0.0187 | 1.48 |
| Cl a | 0.2149 | 0.9369 | 0.1653 | 0.0130 | 0.0146 | 0.0195 | 0.0157 | 1.24 |
| Cl a | 0.6844 | 0.4463 | 0.1892 | 0.0119 | 0.0153 | 0.0181 | 0.0151 | 1.19 |
| Cl a | 0.3812 | 0.1159 | 0.2830 | 0.0124 | 0.0163 | 0.0170 | 0.0152 | 1.20 |
| Cl a | 0.6808 | 0.9153 | 0.7184 | 0.0138 | 0.0188 | 0.0201 | 0.0176 | 1.39 |
| Cl a | 0.9458 | 0.6818 | 0.0888 | 0.0141 | 0.0256 | 0.0692 | 0.0363 | 2.87 |
| Cl a | 0.4339 | 0.6738 | 0.7799 | 0.0137 | 0.0181 | 0.0201 | 0.0173 | 1.37 |
| Cl a | 0.6296 | 0.3558 | 0.4676 | 0.0115 | 0.0159 | 0.0171 | 0.0148 | 1.17 |
| Cl a | 0.4253 | 0.1586 | 0.5651 | 0.0110 | 0.0163 | 0.0169 | 0.0147 | 1.16 |
| Cl a | 0.2705 | 0.5299 | 0.9177 | 0.0150 | 0.0183 | 0.0271 | 0.0201 | 1.59 |
| As a | 0.3233 | 0.0756 | 0.8863 | 0.0106 | 0.0121 | 0.0139 | 0.0122 | 0.96 |
| As a | 0.5243 | 0.6784 | 0.0261 | 0.0097 | 0.0104 | 0.0178 | 0.0126 | 1.00 |
| As a | 0.9476 | 0.2417 | 0.0394 | 0.0097 | 0.0116 | 0.0150 | 0.0121 | 0.96 |
| As a | 0.8550 | 0.5268 | 0.8780 | 0.0094 | 0.0113 | 0.0176 | 0.0128 | 1.01 |
| As a | 0.4225 | 0.1989 | 0.0686 | 0.0100 | 0.0103 | 0.0183 | 0.0128 | 1.01 |
| As a | 0.7766 | 0.0081 | 0.9274 | 0.0102 | 0.0130 | 0.0145 | 0.0125 | 0.99 |
| Ba a | 0.5906 | 0.8226 | 0.1855 | 0.0109 | 0.0139 | 0.0165 | 0.0138 | 1.09 |
| Ba a | 0.5252 | 0.2697 | 0.8080 | 0.0112 | 0.0140 | 0.0216 | 0.0156 | 1.23 |
| Ba a | 0.0207 | 0.7581 | 0.8068 | 0.0116 | 0.0130 | 0.0162 | 0.0136 | 1.07 |
| Ba a | 0.0785 | 0.3237 | 0.1849 | 0.0107 | 0.0112 | 0.0154 | 0.0124 | 0.98 |
| Ba a | 0.7982 | 0.5244 | 0.6920 | 0.0109 | 0.0150 | 0.0185 | 0.0148 | 1.17 |
| Ba a | 0.0777 | 0.8222 | 0.3038 | 0.0114 | 0.0142 | 0.0170 | 0.0142 | 1.12 |
| Ba a | 0.3043 | 0.5373 | 0.5588 | 0.0092 | 0.0132 | 0.0162 | 0.0129 | 1.02 |
| Ba a | 0.2946 | 0.0300 | 0.6915 | 0.0107 | 0.0133 | 0.0214 | 0.0152 | 1.20 |
| Ba a | 0.8062 | 0.0360 | 0.5618 | 0.0093 | 0.0139 | 0.0163 | 0.0132 | 1.04 |
| Ba a | 0.8138 | 0.5541 | 0.4368 | 0.0118 | 0.0142 | 0.0179 | 0.0146 | 1.15 |
| Ba a | 0.3122 | 0.0471 | 0.4390 | 0.0116 | 0.0143 | 0.0166 | 0.0142 | 1.12 |
| Ba a | 0.5703 | 0.3035 | 0.3166 | 0.0116 | 0.0122 | 0.0155 | 0.0131 | 1.03 |

| T (K) | Mean U of Be | Mean U of Mg | Mean U of Cl | Mean U of As | Mean U of Ba |
| --- | --- | --- | --- | --- | --- |
| 0 | 0.0053 | 0.0043 | 0.0037 | 0.0021 | 0.0018 |
| 100 | 0.0072 | 0.0074 | 0.0068 | 0.0046 | 0.0049 |
| 200 | 0.0104 | 0.0127 | 0.0121 | 0.0085 | 0.0094 |
| 300 | 0.0140 | 0.0184 | 0.0177 | 0.0125 | 0.0140 |
| 400 | 0.0179 | 0.0243 | 0.0234 | 0.0166 | 0.0186 |
| 600 | 0.0260 | 0.0361 | 0.0348 | 0.0248 | 0.0278 |
| 900 | 0.0384 | 0.0539 | 0.0521 | 0.0371 | 0.0416 |

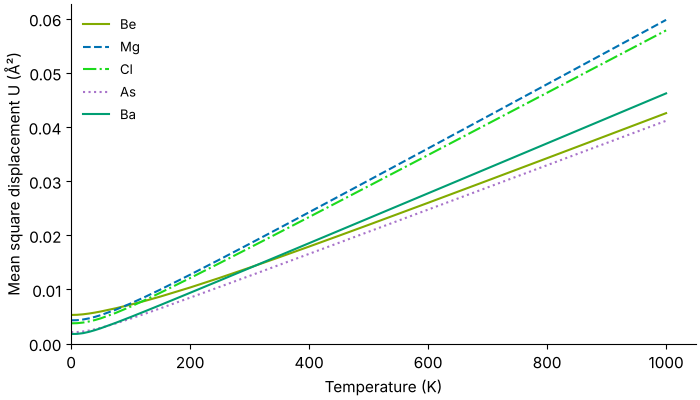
The harmonic mean square displacement along one direction in S34, averaged over directions and over each element's atoms. What remains at 0 K is zero-point motion.

#### The strongest X-ray line, worked through

For 2 −2 0, d = 2.3237 Å, so 2θ = 38.72° and sin θ/λ = 0.2152 per Å. Each element's sum is over its atoms in the calculated cell of 51, and holds their phases and thermal factors.

| Element | f (electrons) | Sum, real part | Imaginary part |
| --- | --- | --- | --- |
| Be | 1.97 | −0.319 | −1.321 |
| Mg | 8.53 | −2.318 | −0.413 |
| Cl | 11.55 | −21.859 | −4.087 |
| As | 25.64 | −4.473 | −1.078 |
| Ba | 43.62 | −11.226 | −1.946 |

Adding f times each sum gives |F| = 892.8 electrons. The line's strength is |F|² times the number of equivalent reflections, 2, times the Lorentz and polarisation factor (1 + cos²2θ)/(sin²θ·cos θ) = 15.5. Neutrons have the same form without the factor 1 + cos²2θ.

#### Lines

From 2θ = 3.1° to 70°, 487 distinct reflections reach 1% of the strongest for X-rays or for neutrons. These are the 150 strongest. Reflections that overlap are listed apart.

| h k l | d (Å) | 2θ (°) | Equivalents | X-ray F (electrons) | X-ray strength (strongest = 100) | Neutron F (fm) | Neutron strength (strongest = 100) |
| --- | --- | --- | --- | --- | --- | --- | --- |
| 0 0 1 | 19.0292 | 4.64 | 2 | 64.7 | 41.2 | 5.1 | 1.6 |
| 0 0 2 | 9.5146 | 9.29 | 2 | 57.8 | 8.2 | 11.6 | 2.1 |
| 1 1 0 | 7.8085 | 11.32 | 2 | 66.2 | 7.2 | 4.2 | 0.2 |
| 1 1 1 | 7.4003 | 11.95 | 2 | 95.8 | 13.5 | 12.4 | 1.5 |
| 1 1 2 | 6.2449 | 14.17 | 2 | 74.6 | 5.8 | 15.3 | 1.6 |
| 1 1 −3 | 4.7693 | 18.59 | 2 | 222.2 | 29.4 | 31.7 | 4.0 |
| 1 −1 0 | 4.6473 | 19.08 | 2 | 150.9 | 12.9 | 2.5 | 0.0 |
| −1 1 1 | 4.5213 | 19.62 | 2 | 136.4 | 9.9 | 23.4 | 2.0 |
| 1 −1 1 | 4.5080 | 19.68 | 2 | 140.0 | 10.4 | 15.5 | 0.9 |
| 1 1 4 | 4.1894 | 21.19 | 2 | 455.2 | 94.2 | 27.2 | 2.3 |
| −1 1 2 | 4.1864 | 21.21 | 2 | 248.6 | 28.1 | 26.1 | 2.1 |
| 1 −1 2 | 4.1653 | 21.31 | 2 | 263.6 | 31.2 | 33.1 | 3.3 |
| 0 2 1 | 3.9655 | 22.40 | 2 | 126.7 | 6.5 | 52.4 | 7.6 |
| 1 1 −4 | 3.9468 | 22.51 | 2 | 414.5 | 68.9 | 6.4 | 0.1 |
| 2 2 0 | 3.9042 | 22.76 | 2 | 418.9 | 68.8 | 39.2 | 4.1 |
| 0 2 −1 | 3.9017 | 22.77 | 2 | 309.5 | 37.5 | 26.2 | 1.8 |
| 2 2 1 | 3.8761 | 22.93 | 2 | 319.9 | 39.5 | 37.7 | 3.8 |
| 2 0 −1 | 3.8620 | 23.01 | 2 | 309.7 | 36.7 | 24.0 | 1.5 |
| −1 1 3 | 3.7603 | 23.64 | 2 | 232.5 | 19.6 | 9.3 | 0.2 |
| 0 2 2 | 3.7574 | 23.66 | 2 | 277.8 | 27.9 | 17.6 | 0.8 |
| 1 −1 3 | 3.7374 | 23.79 | 2 | 225.6 | 18.2 | 13.2 | 0.4 |
| 2 2 2 | 3.7002 | 24.03 | 2 | 148.0 | 7.7 | 26.2 | 1.7 |
| 2 0 2 | 3.6997 | 24.03 | 2 | 285.1 | 28.4 | 16.4 | 0.6 |
| 0 2 −2 | 3.6510 | 24.36 | 2 | 165.8 | 9.4 | 30.5 | 2.2 |
| 2 0 −2 | 3.6253 | 24.54 | 2 | 183.3 | 11.3 | 18.2 | 0.8 |
| 1 1 5 | 3.5152 | 25.32 | 2 | 202.1 | 12.8 | 34.4 | 2.6 |
| 2 2 3 | 3.4291 | 25.96 | 2 | 159.0 | 7.5 | 59.7 | 7.4 |
| 0 2 −3 | 3.3357 | 26.70 | 2 | 50.8 | 0.7 | 64.5 | 8.2 |
| 2 2 −3 | 3.2296 | 27.60 | 2 | 218.6 | 12.5 | 68.6 | 8.7 |
| 0 2 4 | 3.1330 | 28.47 | 2 | 400.3 | 39.2 | 152.9 | 40.9 |
| 2 0 4 | 3.0908 | 28.86 | 2 | 422.3 | 42.4 | 158.0 | 42.5 |
| 0 2 −4 | 3.0116 | 29.64 | 2 | 363.8 | 29.7 | 165.3 | 44.3 |
| 1 3 0 | 3.0116 | 29.64 | 2 | 191.0 | 8.2 | 98.9 | 15.9 |
| 2 0 −4 | 3.0050 | 29.71 | 2 | 360.0 | 28.9 | 175.2 | 49.5 |
| 1 3 1 | 3.0006 | 29.75 | 2 | 324.4 | 23.4 | 146.6 | 34.5 |
| 3 1 0 | 2.9676 | 30.09 | 2 | 224.4 | 10.9 | 109.6 | 18.9 |
| −1 1 5 | 2.9537 | 30.23 | 2 | 440.3 | 41.7 | 112.2 | 19.6 |
| 3 1 1 | 2.9533 | 30.24 | 2 | 263.3 | 14.9 | 130.2 | 26.5 |
| 1 −1 5 | 2.9353 | 30.43 | 2 | 432.9 | 39.7 | 112.8 | 19.6 |
| 2 2 −4 | 2.9234 | 30.55 | 2 | 196.5 | 8.1 | 69.8 | 7.5 |
| 1 3 2 | 2.9185 | 30.61 | 2 | 207.0 | 9.0 | 75.2 | 8.6 |
| 1 1 −6 | 2.8720 | 31.12 | 2 | 345.3 | 24.1 | 121.9 | 22.0 |
| 3 1 2 | 2.8715 | 31.12 | 2 | 180.5 | 6.6 | 72.1 | 7.7 |
| 1 3 −2 | 2.8261 | 31.63 | 2 | 553.4 | 59.8 | 141.7 | 28.8 |
| 2 2 5 | 2.8215 | 31.69 | 2 | 86.2 | 1.4 | 73.7 | 7.8 |
| 0 2 5 | 2.8207 | 31.70 | 2 | 191.5 | 7.1 | 28.3 | 1.1 |
| 3 1 −2 | 2.7960 | 31.98 | 2 | 549.3 | 57.5 | 128.4 | 23.1 |
| 2 0 5 | 2.7866 | 32.09 | 2 | 174.8 | 5.8 | 35.4 | 1.8 |
| 1 3 3 | 2.7814 | 32.16 | 2 | 518.9 | 50.7 | 157.7 | 34.6 |
| 3 1 3 | 2.7377 | 32.68 | 2 | 544.4 | 53.9 | 163.9 | 36.2 |
| 0 0 7 | 2.7185 | 32.92 | 2 | 214.4 | 8.2 | 50.0 | 3.3 |
| 1 3 −3 | 2.6635 | 33.62 | 2 | 177.4 | 5.4 | 75.8 | 7.4 |
| 3 1 −3 | 2.6409 | 33.92 | 2 | 179.3 | 5.4 | 83.8 | 8.8 |
| 2 2 −5 | 2.6383 | 33.95 | 2 | 124.3 | 2.6 | 112.8 | 16.0 |
| −1 1 6 | 2.6275 | 34.10 | 2 | 349.7 | 20.3 | 118.5 | 17.5 |
| 1 1 7 | 2.6225 | 34.16 | 2 | 344.9 | 19.6 | 184.6 | 42.3 |
| 1 −1 6 | 2.6119 | 34.31 | 2 | 328.8 | 17.7 | 112.4 | 15.6 |
| 3 3 0 | 2.6028 | 34.43 | 2 | 85.9 | 1.2 | 82.6 | 8.4 |
| 3 3 1 | 2.6024 | 34.44 | 2 | 95.4 | 1.5 | 77.8 | 7.4 |
| 3 3 −1 | 2.5559 | 35.08 | 2 | 232.1 | 8.4 | 104.9 | 13.0 |
| 3 3 2 | 2.5546 | 35.10 | 2 | 167.5 | 4.4 | 119.0 | 16.7 |
| 2 2 6 | 2.5467 | 35.21 | 2 | 200.4 | 6.2 | 112.2 | 14.8 |
| 0 2 6 | 2.5399 | 35.31 | 2 | 297.4 | 13.6 | 49.9 | 2.9 |
| 2 0 6 | 2.5126 | 35.71 | 2 | 292.9 | 12.9 | 36.2 | 1.5 |
| 3 3 −2 | 2.4688 | 36.36 | 2 | 172.9 | 4.3 | 79.5 | 7.0 |
| 2 0 −6 | 2.4435 | 36.75 | 2 | 392.3 | 21.7 | 105.7 | 12.1 |
| 0 2 −6 | 2.4428 | 36.76 | 2 | 394.8 | 21.9 | 100.5 | 11.0 |
| 1 3 5 | 2.4286 | 36.99 | 2 | 208.8 | 6.1 | 48.8 | 2.6 |
| 3 1 5 | 2.3953 | 37.52 | 2 | 229.4 | 7.1 | 63.9 | 4.3 |
| 0 0 8 | 2.3787 | 37.79 | 2 | 589.9 | 46.1 | 129.8 | 17.4 |
| 3 3 −3 | 2.3532 | 38.21 | 2 | 549.7 | 39.0 | 167.4 | 28.4 |
| 3 3 4 | 2.3507 | 38.26 | 2 | 443.8 | 25.4 | 74.8 | 5.7 |
| 2 −2 0 | 2.3237 | 38.72 | 2 | 892.8 | 100.0 | 318.1 | 100.0 |
| 1 3 −5 | 2.2999 | 39.14 | 2 | 384.9 | 18.2 | 81.8 | 6.5 |
| 0 2 7 | 2.2950 | 39.22 | 2 | 275.3 | 9.2 | 33.3 | 1.1 |
| 3 1 −5 | 2.2888 | 39.33 | 2 | 366.2 | 16.2 | 66.8 | 4.3 |
| 2 4 0 | 2.2855 | 39.39 | 2 | 290.1 | 10.2 | 84.8 | 6.9 |
| 2 0 7 | 2.2731 | 39.62 | 2 | 284.1 | 9.6 | 40.7 | 1.6 |
| 4 2 0 | 2.2566 | 39.92 | 2 | 244.0 | 7.0 | 77.8 | 5.7 |
| 2 4 2 | 2.2543 | 39.96 | 2 | 392.2 | 18.0 | 63.3 | 3.7 |
| 2 4 −1 | 2.2527 | 39.99 | 2 | 239.4 | 6.7 | 8.3 | 0.1 |
| 1 3 6 | 2.2475 | 40.09 | 2 | 301.9 | 10.6 | 59.0 | 3.2 |
| 4 2 −1 | 2.2266 | 40.48 | 2 | 308.1 | 10.8 | 25.4 | 0.6 |
| 4 2 2 | 2.2233 | 40.54 | 2 | 393.4 | 17.5 | 77.5 | 5.5 |
| 3 3 −4 | 2.2215 | 40.58 | 2 | 424.1 | 20.3 | 91.6 | 7.6 |
| 3 1 6 | 2.2194 | 40.62 | 2 | 307.3 | 10.7 | 66.9 | 4.1 |
| 3 3 5 | 2.2189 | 40.63 | 2 | 460.8 | 23.9 | 119.9 | 13.0 |
| 2 2 −7 | 2.1639 | 41.71 | 2 | 235.0 | 5.9 | 25.2 | 0.5 |
| 2 2 8 | 2.0947 | 43.15 | 2 | 320.1 | 10.1 | 48.9 | 1.9 |
| −1 3 4 | 2.0439 | 44.28 | 2 | 381.7 | 13.5 | 6.7 | 0.0 |
| 3 −1 4 | 2.0204 | 44.82 | 2 | 369.6 | 12.4 | 24.4 | 0.5 |
| 0 4 0 | 2.0100 | 45.07 | 2 | 354.0 | 11.2 | 32.8 | 0.8 |
| 0 4 1 | 2.0073 | 45.13 | 2 | 269.1 | 6.4 | 47.1 | 1.7 |
| 1 1 −9 | 2.0072 | 45.13 | 2 | 101.2 | 0.9 | 95.4 | 6.9 |
| 1 −3 4 | 2.0044 | 45.20 | 2 | 343.2 | 10.5 | 17.2 | 0.2 |
| −3 1 4 | 2.0004 | 45.30 | 2 | 309.4 | 8.5 | 34.1 | 0.9 |
| 4 0 0 | 1.9838 | 45.70 | 2 | 350.2 | 10.6 | 49.4 | 1.8 |
| 2 2 −8 | 1.9734 | 45.95 | 2 | 387.0 | 12.8 | 37.9 | 1.0 |
| 4 4 1 | 1.9553 | 46.40 | 2 | 411.0 | 14.1 | 48.3 | 1.7 |
| 4 4 0 | 1.9521 | 46.48 | 2 | 292.0 | 7.1 | 52.5 | 2.0 |
| 3 3 7 | 1.9463 | 46.63 | 2 | 176.3 | 2.6 | 121.3 | 10.5 |
| 2 2 9 | 1.9137 | 47.47 | 2 | 410.0 | 13.4 | 71.0 | 3.5 |
| 4 4 3 | 1.9020 | 47.78 | 2 | 75.0 | 0.4 | 107.2 | 7.8 |
| 3 1 −8 | 1.8150 | 50.23 | 2 | 71.4 | 0.4 | 101.7 | 6.5 |
| −3 1 6 | 1.8067 | 50.47 | 2 | 263.0 | 4.8 | 126.2 | 9.9 |
| 1 −3 6 | 1.8062 | 50.49 | 2 | 264.2 | 4.8 | 111.6 | 7.8 |
| 2 4 7 | 1.8054 | 50.51 | 2 | 185.8 | 2.4 | 123.7 | 9.5 |
| 2 4 −6 | 1.8020 | 50.62 | 2 | 293.3 | 5.9 | 82.1 | 4.2 |
| 4 2 7 | 1.7853 | 51.12 | 2 | 199.7 | 2.7 | 135.1 | 11.1 |
| 1 −1 10 | 1.7571 | 52.00 | 2 | 130.6 | 1.1 | 103.9 | 6.4 |
| −1 3 7 | 1.7489 | 52.26 | 2 | 237.3 | 3.6 | 146.7 | 12.7 |
| 4 0 −5 | 1.7389 | 52.59 | 2 | 95.1 | 0.6 | 111.2 | 7.2 |
| 1 5 −1 | 1.7313 | 52.84 | 2 | 177.4 | 2.0 | 115.5 | 7.7 |
| 3 −1 7 | 1.7296 | 52.89 | 2 | 223.9 | 3.1 | 145.9 | 12.3 |
| 0 4 6 | 1.7294 | 52.90 | 2 | 163.2 | 1.7 | 105.4 | 6.4 |
| 4 4 6 | 1.7146 | 53.39 | 2 | 206.2 | 2.6 | 110.7 | 7.0 |
| 5 1 −1 | 1.7076 | 53.63 | 2 | 197.7 | 2.4 | 118.8 | 8.0 |
| 5 1 2 | 1.7051 | 53.71 | 2 | 126.5 | 1.0 | 113.1 | 7.2 |
| −2 2 8 | 1.6675 | 55.03 | 2 | 487.7 | 13.5 | 131.3 | 9.3 |
| 1 5 4 | 1.6665 | 55.06 | 2 | 339.4 | 6.5 | 53.5 | 1.5 |
| 1 5 −3 | 1.6627 | 55.20 | 2 | 436.8 | 10.8 | 150.6 | 12.2 |
| 2 −2 8 | 1.6569 | 55.41 | 2 | 514.9 | 14.8 | 134.4 | 9.7 |
| 5 1 −3 | 1.6443 | 55.87 | 2 | 444.6 | 10.8 | 138.2 | 10.1 |
| 5 3 −4 | 1.6439 | 55.89 | 2 | 50.6 | 0.1 | 117.0 | 7.2 |
| 5 1 4 | 1.6390 | 56.07 | 2 | 391.2 | 8.3 | 86.8 | 4.0 |
| 1 5 5 | 1.6181 | 56.86 | 2 | 397.4 | 8.3 | 119.7 | 7.4 |
| 1 5 −4 | 1.6136 | 57.03 | 2 | 331.5 | 5.8 | 76.7 | 3.0 |
| 5 1 −4 | 1.5980 | 57.64 | 2 | 334.1 | 5.7 | 86.3 | 3.8 |
| 5 1 5 | 1.5917 | 57.89 | 2 | 359.7 | 6.5 | 101.9 | 5.2 |
| 1 1 12 | 1.5748 | 58.57 | 2 | 369.5 | 6.7 | 37.9 | 0.7 |
| 1 3 11 | 1.5376 | 60.13 | 2 | 428.6 | 8.5 | 159.3 | 12.0 |
| 4 4 −7 | 1.5376 | 60.13 | 2 | 386.2 | 6.9 | 46.4 | 1.0 |
| 3 1 11 | 1.5260 | 60.63 | 2 | 420.2 | 8.1 | 149.8 | 10.4 |
| 2 4 −9 | 1.5062 | 61.52 | 2 | 319.7 | 4.5 | 143.4 | 9.4 |
| 4 2 −9 | 1.5022 | 61.70 | 2 | 303.2 | 4.0 | 116.6 | 6.2 |
| 4 4 9 | 1.4848 | 62.50 | 2 | 374.7 | 6.0 | 59.1 | 1.6 |
| 4 6 2 | 1.4842 | 62.53 | 2 | 237.7 | 2.4 | 114.2 | 5.8 |
| 5 1 7 | 1.4806 | 62.70 | 2 | 153.0 | 1.0 | 122.4 | 6.6 |
| 4 6 −1 | 1.4750 | 62.96 | 2 | 313.6 | 4.1 | 114.6 | 5.8 |
| 6 4 −1 | 1.4624 | 63.57 | 2 | 337.1 | 4.7 | 146.1 | 9.3 |
| −2 4 4 | 1.4594 | 63.71 | 2 | 236.7 | 2.3 | 134.4 | 7.8 |
| 4 −2 4 | 1.4465 | 64.35 | 2 | 247.6 | 2.5 | 139.5 | 8.3 |
| −1 5 1 | 1.4465 | 64.35 | 2 | 229.7 | 2.1 | 136.9 | 8.0 |
| 2 −4 4 | 1.4431 | 64.52 | 2 | 229.2 | 2.1 | 151.9 | 9.8 |
| −4 2 4 | 1.4409 | 64.63 | 2 | 202.7 | 1.6 | 151.7 | 9.8 |
| −3 3 5 | 1.4380 | 64.78 | 2 | 310.4 | 3.8 | 117.6 | 5.8 |
| −1 5 3 | 1.4206 | 65.67 | 2 | 365.4 | 5.1 | 150.0 | 9.3 |
| 5 −1 3 | 1.4030 | 66.60 | 2 | 358.3 | 4.8 | 140.7 | 8.0 |
| 2 6 6 | 1.3907 | 67.27 | 2 | 166.9 | 1.0 | 119.4 | 5.7 |
| 5 5 −6 | 1.3652 | 68.70 | 2 | 174.9 | 1.1 | 129.5 | 6.5 |

### Limits

As a test, six supercells were drawn from the harmonic phonons' own distribution of displacements, with zero-point motion. This is the rms force that the harmonic constants miss in them, as a share of the whole, at the first of 100, 300 and 600 K where it passes 40%. The test's supercell is smaller than the phonons', and has harmonic constants of its own. A large share need not shift an element's mean frequency much.

| T (K) | All atoms of S34 | Be | Mg | Cl | As | Ba |
| --- | --- | --- | --- | --- | --- | --- |
| 600 | 44% | 32% | 47% | 44% | 37% | 47% |

Texture, absorption, anomalous scattering and diffuse scattering are left out. In S34 44% of the rms force at 600 K isn't harmonic, so its values at that temperature and above are rough. No separate long-range electric term is added to the phonons, so the splitting of longitudinal from transverse optical modes is missing at Γ and rough near it.

## Local structure and the atoms' vibrations of polymorph S34

The phonons here are calculated in the learned interatomic potential that was used for the structure search.

Total scattering and X-ray absorption fine structure see distances between atoms, blurred by vibration. Neighbours tend to move together, so the blur is less than their separate motions would give. For two atoms joined by the unit vector d, the mean square relative displacement is σ² = d·U₁·d + d·U₂·d − 2⟨(d·u₁)(d·u₂)⟩, where U is an atom's own mean square displacement and the last term is summed over all the phonons with their phases.

### Polymorph S34

The phonons are the learned potential's, from a supercell of 1530 atoms and a mesh of 10×10×4 wave vectors. Distances are those of its static structure, with no thermal expansion.

#### Near contacts

Each row is a set of contacts that symmetry makes equal, in the first shell of its two elements. Two elements are listed if their shortest distance is within 1.25 times the larger of their nearest-neighbour distances. A shell ends at the widest gap in their distances that begins within 1.35 times the shortest. σ² is in Å². The last column is the share of the two atoms' separate motion at 300 K that their moving together removes.

| Pair | Length (Å) | In the primitive cell | σ² at 20 K | σ² at 100 K | σ² at 200 K | σ² at 300 K | σ² at 450 K | σ² at 600 K | Correlation |
| --- | --- | --- | --- | --- | --- | --- | --- | --- | --- |
| Mg–Be | 2.622 | 1 | 0.0063 | 0.0066 | 0.0078 | 0.0096 | 0.0128 | 0.0163 | 63% |
| Be–As | 2.204 | 1 | 0.0043 | 0.0044 | 0.0049 | 0.0058 | 0.0074 | 0.0093 | 76% |
| Be–As | 2.211 | 1 | 0.0043 | 0.0044 | 0.0049 | 0.0058 | 0.0075 | 0.0094 | 75% |
| Be–As | 2.224 | 1 | 0.0044 | 0.0045 | 0.0051 | 0.0061 | 0.0079 | 0.0099 | 74% |
| Be–As | 2.225 | 1 | 0.0045 | 0.0046 | 0.0052 | 0.0061 | 0.0080 | 0.0100 | 73% |
| Be–As | 2.240 | 1 | 0.0046 | 0.0047 | 0.0054 | 0.0065 | 0.0085 | 0.0107 | 70% |
| Be–As | 2.318 | 1 | 0.0054 | 0.0057 | 0.0070 | 0.0088 | 0.0119 | 0.0152 | 67% |
| Ba–Be | 3.278 | 1 | 0.0057 | 0.0064 | 0.0085 | 0.0111 | 0.0155 | 0.0201 | 55% |
| Mg–Cl | 2.367 | 1 | 0.0036 | 0.0037 | 0.0046 | 0.0058 | 0.0080 | 0.0103 | 80% |
| Mg–Cl | 2.425 | 1 | 0.0042 | 0.0045 | 0.0060 | 0.0079 | 0.0111 | 0.0144 | 76% |
| Mg–Cl | 2.430 | 1 | 0.0042 | 0.0046 | 0.0061 | 0.0080 | 0.0113 | 0.0148 | 74% |
| Mg–Cl | 2.466 | 1 | 0.0043 | 0.0048 | 0.0064 | 0.0085 | 0.0120 | 0.0156 | 68% |
| Mg–Cl | 2.513 | 1 | 0.0048 | 0.0056 | 0.0080 | 0.0109 | 0.0155 | 0.0204 | 54% |
| Mg–Cl | 2.537 | 1 | 0.0058 | 0.0068 | 0.0100 | 0.0139 | 0.0201 | 0.0265 | 65% |
| Mg–Cl | 2.586 | 1 | 0.0063 | 0.0081 | 0.0127 | 0.0180 | 0.0262 | 0.0345 | 49% |
| Mg–Cl | 2.635 | 1 | 0.0071 | 0.0092 | 0.0147 | 0.0210 | 0.0307 | 0.0406 | 35% |
| Mg–As | 2.577 | 1 | 0.0034 | 0.0036 | 0.0047 | 0.0063 | 0.0088 | 0.0115 | 76% |
| Mg–As | 2.591 | 1 | 0.0034 | 0.0037 | 0.0048 | 0.0064 | 0.0090 | 0.0117 | 73% |
| Mg–As | 2.613 | 1 | 0.0036 | 0.0039 | 0.0053 | 0.0071 | 0.0101 | 0.0132 | 72% |
| Mg–As | 2.620 | 1 | 0.0037 | 0.0041 | 0.0057 | 0.0076 | 0.0109 | 0.0142 | 76% |
| Mg–As | 2.632 | 1 | 0.0038 | 0.0043 | 0.0060 | 0.0082 | 0.0117 | 0.0153 | 71% |
| Mg–As | 2.646 | 1 | 0.0038 | 0.0042 | 0.0058 | 0.0079 | 0.0112 | 0.0146 | 71% |
| Mg–As | 2.653 | 1 | 0.0037 | 0.0042 | 0.0058 | 0.0079 | 0.0112 | 0.0147 | 64% |
| Mg–As | 2.666 | 1 | 0.0038 | 0.0044 | 0.0062 | 0.0084 | 0.0121 | 0.0158 | 61% |
| Mg–As | 2.706 | 1 | 0.0042 | 0.0050 | 0.0073 | 0.0101 | 0.0145 | 0.0190 | 57% |
| Mg–As | 2.710 | 1 | 0.0042 | 0.0050 | 0.0073 | 0.0101 | 0.0145 | 0.0191 | 59% |
| Mg–As | 2.729 | 1 | 0.0045 | 0.0052 | 0.0077 | 0.0107 | 0.0155 | 0.0204 | 63% |
| Mg–As | 2.736 | 1 | 0.0049 | 0.0062 | 0.0096 | 0.0136 | 0.0198 | 0.0261 | 57% |
| Mg–As | 2.743 | 1 | 0.0045 | 0.0054 | 0.0081 | 0.0113 | 0.0163 | 0.0214 | 59% |
| Mg–As | 2.779 | 1 | 0.0050 | 0.0063 | 0.0098 | 0.0138 | 0.0201 | 0.0265 | 54% |
| Mg–As | 2.780 | 1 | 0.0049 | 0.0061 | 0.0095 | 0.0134 | 0.0195 | 0.0258 | 56% |
| Mg–As | 2.787 | 1 | 0.0051 | 0.0064 | 0.0100 | 0.0142 | 0.0207 | 0.0273 | 51% |
| Mg–As | 2.795 | 1 | 0.0048 | 0.0068 | 0.0109 | 0.0155 | 0.0226 | 0.0299 | 44% |
| Mg–As | 2.815 | 1 | 0.0056 | 0.0073 | 0.0116 | 0.0165 | 0.0242 | 0.0320 | 47% |
| Mg–As | 2.866 | 1 | 0.0066 | 0.0097 | 0.0164 | 0.0237 | 0.0350 | 0.0463 | 40% |
| Mg–As | 2.867 | 1 | 0.0059 | 0.0081 | 0.0133 | 0.0190 | 0.0279 | 0.0370 | 34% |
| Mg–As | 2.902 | 1 | 0.0066 | 0.0096 | 0.0162 | 0.0234 | 0.0345 | 0.0457 | 28% |
| Mg–As | 2.905 | 1 | 0.0066 | 0.0106 | 0.0183 | 0.0265 | 0.0391 | 0.0519 | 24% |
| Mg–As | 2.965 | 1 | 0.0077 | 0.0133 | 0.0237 | 0.0347 | 0.0514 | 0.0682 | 12% |
| Ba–Cl | 2.994 | 1 | 0.0032 | 0.0038 | 0.0058 | 0.0082 | 0.0119 | 0.0157 | 69% |
| Ba–Cl | 2.997 | 1 | 0.0032 | 0.0038 | 0.0057 | 0.0080 | 0.0117 | 0.0154 | 69% |
| Ba–Cl | 3.004 | 1 | 0.0032 | 0.0038 | 0.0058 | 0.0081 | 0.0118 | 0.0156 | 69% |
| Ba–Cl | 3.007 | 1 | 0.0033 | 0.0040 | 0.0061 | 0.0085 | 0.0124 | 0.0164 | 67% |
| Ba–Cl | 3.009 | 1 | 0.0033 | 0.0040 | 0.0062 | 0.0088 | 0.0128 | 0.0168 | 69% |
| Ba–Cl | 3.013 | 1 | 0.0033 | 0.0041 | 0.0063 | 0.0089 | 0.0130 | 0.0172 | 69% |
| Ba–Cl | 3.016 | 1 | 0.0033 | 0.0040 | 0.0061 | 0.0085 | 0.0124 | 0.0164 | 68% |
| Ba–Cl | 3.018 | 1 | 0.0032 | 0.0040 | 0.0062 | 0.0087 | 0.0126 | 0.0167 | 65% |
| Ba–Cl | 3.019 | 1 | 0.0033 | 0.0041 | 0.0063 | 0.0089 | 0.0129 | 0.0171 | 69% |
| Ba–Cl | 3.023 | 1 | 0.0033 | 0.0042 | 0.0065 | 0.0091 | 0.0133 | 0.0176 | 67% |
| Ba–Cl | 3.024 | 1 | 0.0033 | 0.0041 | 0.0064 | 0.0091 | 0.0132 | 0.0174 | 67% |
| Ba–Cl | 3.030 | 1 | 0.0035 | 0.0043 | 0.0067 | 0.0094 | 0.0138 | 0.0182 | 68% |
| Ba–Cl | 3.032 | 1 | 0.0034 | 0.0042 | 0.0065 | 0.0092 | 0.0134 | 0.0177 | 67% |
| Ba–Cl | 3.033 | 1 | 0.0034 | 0.0041 | 0.0064 | 0.0090 | 0.0132 | 0.0174 | 66% |
| Ba–Cl | 3.033 | 1 | 0.0035 | 0.0043 | 0.0068 | 0.0096 | 0.0140 | 0.0185 | 65% |
| Ba–Cl | 3.039 | 1 | 0.0033 | 0.0041 | 0.0063 | 0.0089 | 0.0130 | 0.0172 | 63% |
| Ba–Cl | 3.044 | 1 | 0.0034 | 0.0042 | 0.0065 | 0.0093 | 0.0135 | 0.0178 | 63% |
| Ba–Cl | 3.049 | 1 | 0.0035 | 0.0043 | 0.0067 | 0.0095 | 0.0138 | 0.0183 | 63% |
| Ba–Cl | 3.050 | 1 | 0.0034 | 0.0042 | 0.0066 | 0.0093 | 0.0135 | 0.0178 | 62% |
| Ba–Cl | 3.051 | 1 | 0.0035 | 0.0044 | 0.0070 | 0.0099 | 0.0144 | 0.0190 | 64% |
| Ba–Cl | 3.054 | 1 | 0.0036 | 0.0046 | 0.0072 | 0.0103 | 0.0150 | 0.0198 | 64% |
| Ba–Cl | 3.054 | 1 | 0.0035 | 0.0043 | 0.0068 | 0.0096 | 0.0141 | 0.0186 | 64% |
| Ba–Cl | 3.063 | 1 | 0.0035 | 0.0045 | 0.0071 | 0.0100 | 0.0146 | 0.0193 | 63% |
| Ba–Cl | 3.067 | 1 | 0.0035 | 0.0045 | 0.0071 | 0.0101 | 0.0147 | 0.0195 | 63% |
| Ba–Cl | 3.068 | 1 | 0.0036 | 0.0046 | 0.0073 | 0.0103 | 0.0151 | 0.0199 | 65% |
| Ba–Cl | 3.071 | 1 | 0.0036 | 0.0046 | 0.0072 | 0.0102 | 0.0150 | 0.0198 | 64% |
| Ba–Cl | 3.075 | 1 | 0.0036 | 0.0045 | 0.0072 | 0.0102 | 0.0149 | 0.0197 | 62% |
| Ba–Cl | 3.078 | 1 | 0.0036 | 0.0045 | 0.0072 | 0.0102 | 0.0150 | 0.0198 | 61% |
| Ba–Cl | 3.080 | 1 | 0.0036 | 0.0046 | 0.0073 | 0.0103 | 0.0151 | 0.0199 | 61% |
| Ba–Cl | 3.081 | 1 | 0.0035 | 0.0045 | 0.0071 | 0.0101 | 0.0148 | 0.0195 | 60% |
| Ba–Cl | 3.081 | 1 | 0.0035 | 0.0045 | 0.0072 | 0.0102 | 0.0149 | 0.0197 | 60% |
| Ba–Cl | 3.085 | 1 | 0.0036 | 0.0047 | 0.0075 | 0.0107 | 0.0157 | 0.0207 | 61% |
| Ba–Cl | 3.088 | 1 | 0.0037 | 0.0047 | 0.0075 | 0.0107 | 0.0156 | 0.0206 | 58% |
| Ba–Cl | 3.092 | 1 | 0.0036 | 0.0048 | 0.0078 | 0.0111 | 0.0163 | 0.0216 | 59% |
| Ba–Cl | 3.100 | 1 | 0.0037 | 0.0048 | 0.0076 | 0.0109 | 0.0159 | 0.0211 | 57% |
| Ba–Cl | 3.112 | 1 | 0.0038 | 0.0050 | 0.0080 | 0.0114 | 0.0167 | 0.0221 | 58% |
| Ba–Cl | 3.112 | 1 | 0.0039 | 0.0051 | 0.0083 | 0.0119 | 0.0175 | 0.0231 | 60% |
| Ba–Cl | 3.135 | 1 | 0.0047 | 0.0066 | 0.0113 | 0.0164 | 0.0242 | 0.0320 | 64% |
| Ba–Cl | 3.136 | 1 | 0.0042 | 0.0059 | 0.0098 | 0.0141 | 0.0208 | 0.0276 | 51% |
| Ba–Cl | 3.146 | 1 | 0.0044 | 0.0066 | 0.0113 | 0.0164 | 0.0243 | 0.0322 | 47% |
| Ba–Cl | 3.148 | 1 | 0.0042 | 0.0057 | 0.0094 | 0.0135 | 0.0199 | 0.0264 | 54% |
| Ba–Cl | 3.150 | 1 | 0.0039 | 0.0054 | 0.0090 | 0.0129 | 0.0189 | 0.0250 | 48% |
| Ba–Cl | 3.153 | 1 | 0.0041 | 0.0057 | 0.0094 | 0.0135 | 0.0199 | 0.0264 | 53% |
| Ba–Cl | 3.159 | 1 | 0.0042 | 0.0059 | 0.0097 | 0.0140 | 0.0207 | 0.0274 | 53% |
| Ba–Cl | 3.163 | 1 | 0.0041 | 0.0057 | 0.0095 | 0.0136 | 0.0201 | 0.0266 | 48% |
| Ba–Cl | 3.174 | 1 | 0.0043 | 0.0062 | 0.0104 | 0.0150 | 0.0221 | 0.0293 | 47% |
| Ba–Cl | 3.177 | 1 | 0.0043 | 0.0061 | 0.0102 | 0.0147 | 0.0217 | 0.0288 | 49% |
| Ba–Cl | 3.179 | 1 | 0.0043 | 0.0063 | 0.0106 | 0.0153 | 0.0226 | 0.0300 | 47% |
| Ba–Cl | 3.189 | 1 | 0.0041 | 0.0058 | 0.0097 | 0.0140 | 0.0207 | 0.0274 | 50% |
| Ba–Cl | 3.192 | 1 | 0.0044 | 0.0065 | 0.0111 | 0.0160 | 0.0236 | 0.0313 | 44% |
| Ba–Cl | 3.200 | 1 | 0.0045 | 0.0066 | 0.0113 | 0.0164 | 0.0241 | 0.0320 | 43% |
| Ba–Cl | 3.211 | 1 | 0.0049 | 0.0075 | 0.0129 | 0.0188 | 0.0278 | 0.0369 | 42% |
| Ba–Cl | 3.215 | 1 | 0.0048 | 0.0073 | 0.0125 | 0.0182 | 0.0269 | 0.0357 | 39% |
| Ba–Cl | 3.220 | 1 | 0.0046 | 0.0069 | 0.0118 | 0.0171 | 0.0253 | 0.0335 | 40% |
| Ba–Cl | 3.221 | 1 | 0.0048 | 0.0072 | 0.0123 | 0.0179 | 0.0264 | 0.0351 | 43% |
| Ba–Cl | 3.225 | 1 | 0.0051 | 0.0081 | 0.0141 | 0.0206 | 0.0305 | 0.0405 | 38% |
| Ba–Cl | 3.225 | 1 | 0.0046 | 0.0069 | 0.0119 | 0.0172 | 0.0255 | 0.0338 | 41% |
| Ba–Cl | 3.225 | 1 | 0.0049 | 0.0074 | 0.0128 | 0.0187 | 0.0276 | 0.0366 | 36% |
| Ba–Cl | 3.242 | 1 | 0.0055 | 0.0091 | 0.0162 | 0.0237 | 0.0352 | 0.0468 | 38% |
| Ba–Cl | 3.245 | 1 | 0.0048 | 0.0072 | 0.0125 | 0.0181 | 0.0268 | 0.0355 | 42% |
| Ba–Cl | 3.251 | 1 | 0.0052 | 0.0084 | 0.0148 | 0.0216 | 0.0320 | 0.0425 | 35% |
| Ba–Cl | 3.252 | 1 | 0.0049 | 0.0075 | 0.0130 | 0.0189 | 0.0280 | 0.0372 | 34% |
| Ba–Cl | 3.254 | 1 | 0.0050 | 0.0078 | 0.0136 | 0.0198 | 0.0293 | 0.0388 | 40% |
| Ba–Cl | 3.256 | 1 | 0.0054 | 0.0093 | 0.0166 | 0.0244 | 0.0362 | 0.0480 | 37% |
| Ba–Cl | 3.259 | 1 | 0.0052 | 0.0082 | 0.0143 | 0.0209 | 0.0310 | 0.0412 | 36% |
| Ba–Cl | 3.274 | 1 | 0.0050 | 0.0081 | 0.0143 | 0.0208 | 0.0309 | 0.0410 | 34% |
| Ba–Cl | 3.277 | 1 | 0.0061 | 0.0106 | 0.0192 | 0.0283 | 0.0420 | 0.0558 | 42% |
| Ba–Cl | 3.285 | 1 | 0.0050 | 0.0079 | 0.0139 | 0.0203 | 0.0300 | 0.0398 | 31% |
| Ba–Cl | 3.292 | 1 | 0.0051 | 0.0082 | 0.0145 | 0.0211 | 0.0313 | 0.0416 | 29% |
| Ba–Cl | 3.292 | 1 | 0.0052 | 0.0085 | 0.0151 | 0.0221 | 0.0327 | 0.0434 | 33% |
| Ba–Cl | 3.297 | 1 | 0.0052 | 0.0085 | 0.0149 | 0.0218 | 0.0322 | 0.0428 | 30% |
| Ba–Cl | 3.305 | 1 | 0.0055 | 0.0093 | 0.0167 | 0.0244 | 0.0362 | 0.0481 | 24% |
| Ba–Cl | 3.313 | 1 | 0.0053 | 0.0087 | 0.0155 | 0.0226 | 0.0335 | 0.0445 | 28% |
| Ba–Cl | 3.321 | 1 | 0.0069 | 0.0151 | 0.0282 | 0.0418 | 0.0623 | 0.0828 | 31% |
| Ba–Cl | 3.324 | 1 | 0.0065 | 0.0124 | 0.0227 | 0.0335 | 0.0499 | 0.0663 | 18% |
| Ba–Cl | 3.341 | 1 | 0.0060 | 0.0112 | 0.0205 | 0.0301 | 0.0448 | 0.0595 | 24% |
| Ba–Cl | 3.348 | 1 | 0.0066 | 0.0125 | 0.0230 | 0.0340 | 0.0506 | 0.0672 | 18% |
| Ba–Cl | 3.348 | 1 | 0.0059 | 0.0105 | 0.0190 | 0.0279 | 0.0415 | 0.0552 | 20% |
| Ba–Cl | 3.354 | 1 | 0.0057 | 0.0099 | 0.0177 | 0.0260 | 0.0387 | 0.0514 | 19% |
| Ba–Cl | 3.360 | 1 | 0.0064 | 0.0121 | 0.0221 | 0.0325 | 0.0484 | 0.0644 | 17% |
| Ba–Cl | 3.361 | 1 | 0.0055 | 0.0092 | 0.0164 | 0.0241 | 0.0357 | 0.0474 | 25% |
| Ba–Cl | 3.364 | 1 | 0.0053 | 0.0091 | 0.0161 | 0.0236 | 0.0350 | 0.0465 | 23% |
| Ba–Cl | 3.372 | 1 | 0.0069 | 0.0136 | 0.0252 | 0.0372 | 0.0554 | 0.0737 | 8% |
| Ba–Cl | 3.375 | 1 | 0.0061 | 0.0111 | 0.0202 | 0.0297 | 0.0441 | 0.0586 | 16% |
| Ba–Cl | 3.381 | 1 | 0.0068 | 0.0134 | 0.0247 | 0.0365 | 0.0543 | 0.0722 | 9% |
| Ba–Cl | 3.394 | 1 | 0.0062 | 0.0116 | 0.0211 | 0.0311 | 0.0463 | 0.0615 | 13% |
| Ba–Cl | 3.398 | 1 | 0.0059 | 0.0105 | 0.0190 | 0.0279 | 0.0414 | 0.0550 | 19% |
| Ba–Cl | 3.400 | 1 | 0.0073 | 0.0154 | 0.0287 | 0.0424 | 0.0632 | 0.0841 | 4% |
| Ba–Cl | 3.402 | 1 | 0.0061 | 0.0110 | 0.0199 | 0.0293 | 0.0435 | 0.0578 | 19% |
| Ba–Cl | 3.411 | 1 | 0.0059 | 0.0109 | 0.0199 | 0.0292 | 0.0434 | 0.0577 | 17% |
| Ba–Cl | 3.420 | 1 | 0.0063 | 0.0121 | 0.0222 | 0.0327 | 0.0487 | 0.0647 | 9% |
| Ba–Cl | 3.420 | 1 | 0.0074 | 0.0158 | 0.0296 | 0.0437 | 0.0652 | 0.0868 | −1% |
| Ba–Cl | 3.437 | 1 | 0.0058 | 0.0107 | 0.0194 | 0.0286 | 0.0425 | 0.0564 | 16% |
| Ba–Cl | 3.469 | 1 | 0.0073 | 0.0151 | 0.0282 | 0.0417 | 0.0622 | 0.0827 | 0% |
| Ba–Cl | 3.504 | 1 | 0.0067 | 0.0134 | 0.0247 | 0.0365 | 0.0543 | 0.0723 | 1% |
| Ba–Cl | 3.654 | 1 | 0.0075 | 0.0162 | 0.0303 | 0.0448 | 0.0668 | 0.0889 | −9% |
| Ba–As | 3.226 | 1 | 0.0026 | 0.0038 | 0.0065 | 0.0095 | 0.0140 | 0.0186 | 59% |
| Ba–As | 3.259 | 1 | 0.0028 | 0.0044 | 0.0076 | 0.0110 | 0.0163 | 0.0216 | 57% |
| Ba–As | 3.288 | 1 | 0.0027 | 0.0041 | 0.0072 | 0.0104 | 0.0154 | 0.0204 | 53% |
| Ba–As | 3.301 | 1 | 0.0029 | 0.0048 | 0.0085 | 0.0124 | 0.0183 | 0.0243 | 54% |
| Ba–As | 3.321 | 1 | 0.0030 | 0.0047 | 0.0082 | 0.0120 | 0.0178 | 0.0236 | 57% |
| Ba–As | 3.446 | 1 | 0.0031 | 0.0052 | 0.0092 | 0.0135 | 0.0201 | 0.0266 | 39% |
| Ba–As | 3.532 | 1 | 0.0039 | 0.0078 | 0.0145 | 0.0214 | 0.0319 | 0.0424 | 29% |
| Ba–As | 3.578 | 1 | 0.0041 | 0.0089 | 0.0167 | 0.0247 | 0.0368 | 0.0489 | 19% |
| Ba–As | 3.685 | 1 | 0.0044 | 0.0095 | 0.0178 | 0.0263 | 0.0392 | 0.0522 | 17% |
| Ba–As | 3.768 | 1 | 0.0048 | 0.0117 | 0.0223 | 0.0331 | 0.0495 | 0.0658 | 0% |

Where a shell is narrow, a measurement sees its thermal σ² and the static variance of its lengths added together. By kind, and split at any gap of over 0.2 Å, these are:

| Pair | Contacts in the primitive cell | Mean length (Å) | Static variance (Å²) | Thermal σ² at 20 K (Å²) | At 300 K | Range of lengths (Å) | Range of σ² at 300 K |
| --- | --- | --- | --- | --- | --- | --- | --- |
| Mg–Be | 1 | 2.622 | 0.0000 | 0.0063 | 0.0096 | 2.622 to 2.622 | 0.0096 to 0.0096 |
| Be–As | 6 | 2.237 | 0.0014 | 0.0046 | 0.0065 | 2.204 to 2.318 | 0.0058 to 0.0088 |
| Ba–Be | 1 | 3.278 | 0.0000 | 0.0057 | 0.0111 | 3.278 to 3.278 | 0.0111 to 0.0111 |
| Mg–Cl | 8 | 2.495 | 0.0070 | 0.0050 | 0.0117 | 2.367 to 2.635 | 0.0058 to 0.0210 |
| Mg–As | 23 | 2.743 | 0.0115 | 0.0048 | 0.0137 | 2.577 to 2.965 | 0.0063 to 0.0347 |
| Ba–Cl | 96 | 3.197 | 0.0208 | 0.0047 | 0.0186 | 2.994 to 3.654 | 0.0080 to 0.0448 |
| Ba–As | 10 | 3.440 | 0.0330 | 0.0034 | 0.0174 | 3.226 to 3.768 | 0.0095 to 0.0331 |

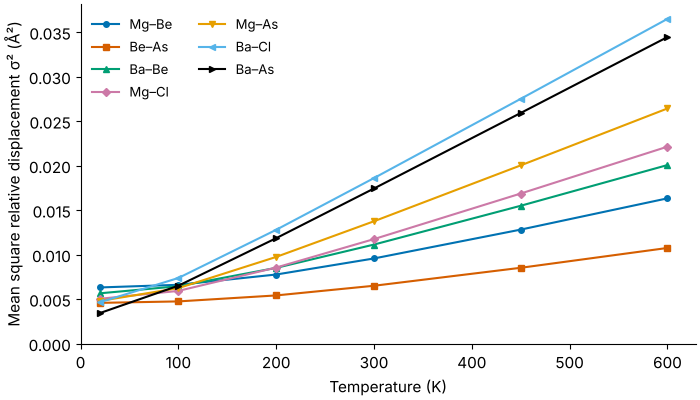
The mean σ² of each kind of near contact in S34. A stiff bond has a small value that rises slowly.

#### Pair distribution

Every pair within 13.5 Å adds a Gaussian of variance σ² at its distance. With ρᵢⱼ(r) the pairs of two elements per Å and per atom, each counted from both of its atoms, ρ the atoms per Å³ and w an element's weight, G(r) = Σ wᵢ·wⱼ·ρᵢⱼ(r)/(⟨w⟩²·r) − 4πr·ρ. Here ρ = 1/26.417. For X-rays w is taken as the atomic number, and for neutrons it is the natural element's scattering length in pymatgen's table. At 300 K, in 1/Å²:

| r (Å) | X-rays | neutrons |
| --- | --- | --- |
| 1.20 | −0.57 | −0.57 |
| 1.30 | −0.62 | −0.62 |
| 1.40 | −0.67 | −0.67 |
| 1.50 | −0.71 | −0.71 |
| 1.60 | −0.76 | −0.76 |
| 1.70 | −0.81 | −0.81 |
| 1.80 | −0.86 | −0.86 |
| 1.90 | −0.90 | −0.90 |
| 2.00 | −0.95 | −0.94 |
| 2.10 | −0.97 | −0.86 |
| 2.20 | −0.95 | −0.60 |
| 2.30 | −0.99 | −0.65 |
| 2.40 | −1.01 | −0.71 |
| 2.50 | −0.93 | −0.66 |
| 2.60 | −0.75 | −0.51 |
| 2.70 | −0.75 | −0.55 |
| 2.80 | −0.79 | −0.65 |
| 2.90 | −0.07 | −0.24 |
| 3.00 | 1.61 | 0.79 |
| 3.10 | 2.34 | 1.18 |
| 3.20 | 1.94 | 0.90 |
| 3.30 | 1.41 | 0.92 |
| 3.40 | 0.79 | 1.33 |
| 3.50 | 0.30 | 1.78 |
| 3.60 | −0.07 | 1.78 |
| 3.70 | −0.32 | 1.27 |
| 3.80 | −0.49 | 0.64 |
| 3.90 | −0.63 | 0.21 |
| 4.00 | −0.72 | −0.02 |
| 4.10 | −0.85 | −0.27 |
| 4.20 | −0.94 | −0.57 |
| 4.30 | −0.89 | −0.81 |
| 4.40 | −0.49 | −0.84 |
| 4.50 | 0.27 | −0.67 |
| 4.60 | 0.71 | −0.51 |
| 4.70 | 0.37 | −0.55 |
| 4.80 | −0.09 | −0.70 |
| 4.90 | 0.11 | −0.76 |
| 5.00 | 0.95 | −0.67 |
| 5.10 | 1.61 | −0.57 |
| 5.20 | 1.42 | −0.53 |
| 5.30 | 0.66 | −0.53 |
| 5.40 | 0.02 | −0.42 |
| 5.50 | −0.22 | −0.10 |
| 5.60 | −0.27 | 0.40 |
| 5.70 | −0.33 | 0.82 |
| 5.80 | −0.44 | 0.93 |
| 5.90 | −0.46 | 0.82 |
| 6.00 | −0.34 | 0.72 |
| 6.10 | −0.15 | 0.70 |
| 6.20 | −0.04 | 0.58 |
| 6.30 | 0.05 | 0.31 |
| 6.40 | 0.19 | −0.02 |
| 6.50 | 0.31 | −0.30 |
| 6.60 | 0.28 | −0.47 |
| 6.70 | 0.08 | −0.52 |
| 6.80 | −0.20 | −0.50 |
| 6.90 | −0.42 | −0.42 |
| 7.00 | −0.48 | −0.23 |
| 7.10 | −0.29 | 0.17 |
| 7.20 | −0.03 | 0.68 |
| 7.30 | 0.02 | 1.02 |
| 7.40 | −0.19 | 0.98 |
| 7.50 | −0.51 | 0.59 |
| 7.60 | −0.66 | 0.13 |
| 7.70 | −0.47 | −0.13 |
| 7.80 | −0.08 | −0.18 |
| 7.90 | 0.21 | −0.23 |
| 8.00 | 0.27 | −0.40 |

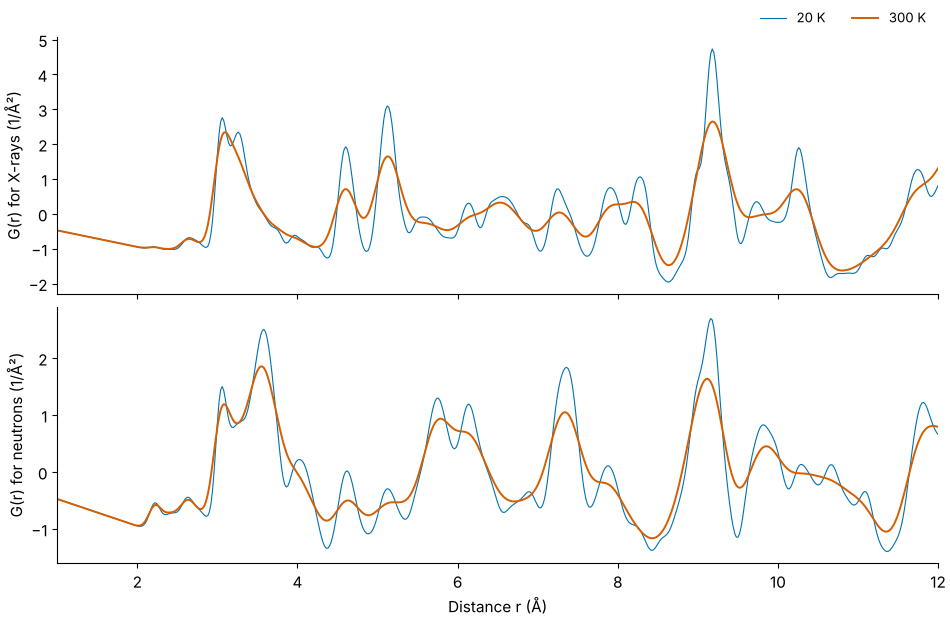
The reduced pair distribution function of S34 at 20 and 300 K, weighted for X-rays and for neutrons. The peaks' widths come from harmonic vibration alone, with no instrument's blur.

#### Kinetic energies and isotopes

An atom's kinetic energy K is half of its share of every mode's energy, and its mean force constant is its mass times its mean square angular frequency. K exceeds the classical 3kT/2 by an amount that, when hot, goes as the force constant over the mass, so among one element's sites the stiffest draws the heavy isotopes most. Modes too soft to count elsewhere are given their classical energy here. For a nominal isotope one unit heavier than the element's mean mass m, whether or not it has one, ln β = (K/kT − 3/2)/(m + 1), to first order in the mass. For the first site below at 300 K that is (52.873/25.852 − 1.5)/(9.01 + 1) = 54.46×10⁻³. Between two phases at equilibrium the difference of their 1000 ln β is the vibrational part of the fractionation, per thousand. In the heaviest elements the nucleus's size matters more.

| Element | Atoms | Nearest neighbour (Å) | K at 20 K (meV) | K at 300 K | K at 600 K | Force constant (N/m) | 1000 ln β at 300 K | At 600 K |
| --- | --- | --- | --- | --- | --- | --- | --- | --- |
| Be | 1 | 2.204 | 40.690 | 52.873 | 85.066 | 110 | 54.46 | 14.51 |
| Be | 1 | 2.211 | 40.175 | 52.481 | 84.843 | 106 | 52.94 | 14.08 |
| Mg | 1 | 2.635 | 17.802 | 41.799 | 79.094 | 60 | 4.62 | 1.18 |
| Mg | 1 | 2.586 | 18.874 | 42.173 | 79.285 | 67 | 5.19 | 1.32 |
| Mg | 1 | 2.425 | 19.438 | 42.453 | 79.432 | 73 | 5.62 | 1.43 |
| Mg | 1 | 2.430 | 18.329 | 42.100 | 79.252 | 66 | 5.08 | 1.30 |
| Mg | 1 | 2.513 | 19.158 | 42.310 | 79.359 | 70 | 5.40 | 1.38 |
| Mg | 1 | 2.466 | 20.602 | 42.861 | 79.644 | 81 | 6.24 | 1.60 |
| Mg | 1 | 2.367 | 22.183 | 43.574 | 80.023 | 96 | 7.33 | 1.89 |
| Cl | 1 | 3.009 | 16.413 | 41.234 | 78.798 | 70 | 2.61 | 0.66 |
| Cl | 1 | 3.007 | 15.884 | 41.081 | 78.720 | 66 | 2.44 | 0.62 |
| Cl | 1 | 3.225 | 12.161 | 40.115 | 78.229 | 38 | 1.42 | 0.36 |
| Cl | 1 | 3.211 | 12.052 | 40.089 | 78.216 | 37 | 1.39 | 0.35 |
| Cl | 1 | 3.023 | 15.962 | 41.084 | 78.721 | 66 | 2.45 | 0.62 |
| Cl | 1 | 3.215 | 12.172 | 40.123 | 78.233 | 38 | 1.43 | 0.36 |
| Cl | 1 | 3.024 | 16.165 | 41.156 | 78.758 | 68 | 2.52 | 0.64 |
| Cl | 1 | 2.994 | 16.226 | 41.185 | 78.773 | 69 | 2.55 | 0.65 |
| Cl | 1 | 3.200 | 11.408 | 39.998 | 78.170 | 35 | 1.29 | 0.33 |
| Cl | 1 | 3.192 | 11.542 | 40.021 | 78.182 | 35 | 1.32 | 0.33 |
| Cl | 1 | 2.513 | 13.605 | 40.495 | 78.423 | 49 | 1.82 | 0.46 |
| Cl | 1 | 3.174 | 12.564 | 40.187 | 78.265 | 40 | 1.50 | 0.38 |
| Cl | 1 | 2.586 | 13.633 | 40.474 | 78.411 | 48 | 1.80 | 0.45 |
| Cl | 1 | 2.425 | 15.565 | 41.101 | 78.734 | 66 | 2.47 | 0.62 |
| Cl | 1 | 3.225 | 11.675 | 40.014 | 78.178 | 35 | 1.31 | 0.33 |
| Cl | 1 | 2.635 | 14.220 | 40.622 | 78.486 | 52 | 1.96 | 0.49 |
| Cl | 1 | 2.537 | 15.839 | 41.093 | 78.727 | 66 | 2.46 | 0.62 |
| Cl | 1 | 3.033 | 15.773 | 41.034 | 78.696 | 64 | 2.39 | 0.60 |
| Cl | 1 | 3.163 | 12.304 | 40.146 | 78.244 | 39 | 1.45 | 0.37 |
| Cl | 1 | 2.367 | 12.314 | 40.534 | 78.450 | 51 | 1.86 | 0.47 |
| Cl | 1 | 2.466 | 13.621 | 40.546 | 78.450 | 50 | 1.88 | 0.47 |
| Cl | 1 | 2.997 | 16.395 | 41.228 | 78.795 | 70 | 2.60 | 0.66 |
| Cl | 1 | 3.013 | 16.445 | 41.241 | 78.801 | 70 | 2.61 | 0.66 |
| Cl | 1 | 2.430 | 14.153 | 40.747 | 78.553 | 56 | 2.09 | 0.53 |
| As | 1 | 2.318 | 12.872 | 40.456 | 78.406 | 101 | 0.85 | 0.22 |
| As | 1 | 2.240 | 13.483 | 40.776 | 78.575 | 122 | 1.02 | 0.26 |
| As | 1 | 2.204 | 13.785 | 40.811 | 78.594 | 124 | 1.04 | 0.26 |
| As | 1 | 2.225 | 12.964 | 40.553 | 78.460 | 108 | 0.90 | 0.23 |
| As | 1 | 2.211 | 12.507 | 40.439 | 78.403 | 101 | 0.85 | 0.22 |
| As | 1 | 2.224 | 13.477 | 40.711 | 78.542 | 118 | 0.99 | 0.25 |
| Ba | 1 | 3.044 | 8.397 | 39.516 | 77.927 | 81 | 0.21 | 0.05 |
| Ba | 1 | 3.004 | 7.929 | 39.433 | 77.886 | 72 | 0.18 | 0.05 |
| Ba | 1 | 3.030 | 8.237 | 39.470 | 77.904 | 76 | 0.19 | 0.05 |
| Ba | 1 | 3.088 | 8.454 | 39.490 | 77.914 | 78 | 0.20 | 0.05 |
| Ba | 1 | 2.994 | 7.839 | 39.414 | 77.876 | 70 | 0.18 | 0.04 |
| Ba | 1 | 3.051 | 8.056 | 39.441 | 77.889 | 73 | 0.19 | 0.05 |
| Ba | 1 | 3.050 | 8.978 | 39.617 | 77.978 | 92 | 0.23 | 0.06 |
| Ba | 1 | 3.013 | 7.960 | 39.431 | 77.884 | 72 | 0.18 | 0.05 |
| Ba | 1 | 3.039 | 8.903 | 39.606 | 77.973 | 91 | 0.23 | 0.06 |
| Ba | 1 | 2.997 | 8.025 | 39.455 | 77.896 | 74 | 0.19 | 0.05 |
| Ba | 1 | 3.007 | 8.139 | 39.462 | 77.900 | 75 | 0.19 | 0.05 |
| Ba | 1 | 3.016 | 8.497 | 39.526 | 77.933 | 82 | 0.21 | 0.05 |

### Limits

As a test, six supercells were drawn from the harmonic phonons' own distribution of displacements, with zero-point motion. This is the rms force that the harmonic constants miss in them, as a share of the whole, at the first of 100, 300 and 600 K where it passes 40%. The test's supercell is smaller than the phonons', and has harmonic constants of its own. A large share need not shift an element's mean frequency much.

| T (K) | All atoms of S34 | Be | Mg | Cl | As | Ba |
| --- | --- | --- | --- | --- | --- | --- |
| 600 | 44% | 32% | 47% | 44% | 37% | 47% |

The motion is harmonic, so the peaks are symmetric. These values have no error bar of their own. In S34 44% of the rms force at 600 K isn't harmonic, so its values at that temperature and above are rough. No separate long-range electric term is added to the phonons, so the splitting of longitudinal from transverse optical modes is missing at Γ and rough near it.

## Optical properties of Ba12Mg7Be2As6Cl24 in polymorph S34

It is one ordered structure, in space group P1.

#### Set-up

The cell has 51 atoms, and these vectors in Å, which fix the axes x, y and z and all fractional coordinates: a₁ = (9.0002, -0.0150, -0.0014); a₂ = (4.4092, 8.0237, 0.0002); a₃ = (1.0060, 0.6797, 18.8150). The ground state is that of r²SCAN+rVV10 in VASP, at 600 eV on a 2×2×1 mesh, with 396 valence electrons.

```
       N       E                     dE             d eps       ncg     rms          rms(c)
DAV:   1    -0.702576907939E+03   -0.70258E+03   -0.13011E+01  2256   0.107E+01    0.396E+00
DAV:   2    -0.702606301485E+03   -0.29394E-01   -0.91165E-01  3136   0.389E+00    0.305E+00
DAV:   3    -0.702578818266E+03    0.27483E-01   -0.17352E-01  3032   0.117E+00    0.603E-01
DAV:   4    -0.702581907778E+03   -0.30895E-02   -0.44144E-02  2816   0.665E-01    0.334E-01
DAV:   5    -0.702581939528E+03   -0.31750E-04   -0.38881E-03  3304   0.239E-01    0.252E-01
DAV:   6    -0.702581747690E+03    0.19184E-03   -0.11068E-03  2560   0.913E-02    0.872E-02
DAV:   7    -0.702581818650E+03   -0.70960E-04   -0.49374E-04  2776   0.579E-02    0.535E-02
DAV:   8    -0.702581810135E+03    0.85154E-05   -0.27661E-05  1632   0.248E-02
   1 F= -.70258181E+03 E0= -.70258181E+03  d E =-.565196E-13
```

Its density was then held while many empty bands were found on other meshes. ε₂ is the sum of the squared dipoles of all the vertical transitions at each energy, broadened by Gaussians of 0.1 eV, since tetrahedra need too much memory in so large a cell. This treats electrons and holes as independent, so it has no excitons, no local fields and no transitions that need a phonon. These are the optical run's main settings.

```
ENCUT = 600
NBANDS = 572
ISMEAR = 0
SIGMA = 0.1
METAGGA = R2SCAN
LUSE_VDW = True
BPARAM = 11.95
CPARAM = 0.0093
ICHARG = 11
LOPTICS = True
OMEGAMAX = 120
NEDOS = 12001
CSHIFT = 1e-06
```

#### Convergence

Both meshes are moved off Γ by half a step, along each axis that has more than one point. A point that lies right on a light band's edge gives that edge too much weight, and here the edge is at Γ.

On the 2×2×1 mesh VASP's real part begins with the static tensor:

```
  frequency dependent      REAL DIELECTRIC FUNCTION (independent particle, no local field effects) density-density
     E(ev)        X           Y           Z
    0.000000    4.610073    4.554770    4.484049
```

On the 3×3×2 mesh VASP's real part begins with the static tensor:

```
  frequency dependent      REAL DIELECTRIC FUNCTION (independent particle, no local field effects) density-density
     E(ev)        X           Y           Z
    0.000000    4.677718    4.553724    4.482472
```

| Mesh | Distinct points | Bands | Complete to (eV) | Least direct gap (eV) | ε₁(0) along x | Along y | Along z | Mean |
| --- | --- | --- | --- | --- | --- | --- | --- | --- |
| 2×2×1 | 2 | 576 | 17.8 | 2.132 | 4.610 | 4.554 | 4.484 | 4.549 |
| 3×3×2 | 9 | 576 | 17.74 | 2.112 | 4.677 | 4.553 | 4.482 | 4.571 |

A run is complete up to its top band's lowest level, measured from the valence top. VASP rounds the number of bands up to suit its processors, so two meshes can have unlike numbers. The finer mesh is the one used from here on. As a check, the static limit was also summed directly from the dipoles at the mesh's points, as ε = 1 + (8π e²/V) Σ w r²/ΔE, where r² is the squared dipole as a mean over x, y and z, with e² = 14.400 eV Å, V = 1359.96 Å³ and w each point's weight with its spins. That gives 4.571, against 4.571 from VASP. Up to 15 eV, where both runs are complete, this sum is 4.155 on the coarser mesh and 4.175 on the finer. The table shows how this sum and the oscillator strengths build up with the transitions' energy.

| Up to (eV) | ε₁(0) so far | Electrons' worth of strength |
| --- | --- | --- |
| 3 | 1.179 | 1.25 |
| 4 | 1.610 | 6.54 |
| 5 | 2.129 | 16.95 |
| 6 | 2.490 | 27.60 |
| 7 | 2.748 | 38.39 |
| 8 | 3.131 | 59.83 |
| 9 | 3.497 | 85.80 |
| 10 | 3.709 | 104.41 |
| 12 | 3.972 | 135.67 |
| 14 | 4.104 | 157.30 |
| 16 | 4.235 | 186.23 |
| 18 | 4.394 | 232.35 |
| 20 | 4.512 | 273.37 |
| 22 | 4.548 | 288.86 |
| 24 | 4.557 | 293.72 |
| 26 | 4.563 | 297.28 |
| 28 | 4.567 | 299.67 |
| 30 | 4.569 | 301.58 |
| all | 4.571 | 304.03 |

A complete set of bands would give about the cell's 396 electrons, so 92 are missing, all in transitions above 17.74 eV. One electron's strength at the energy ΔE adds (4π e² ħ²/mV)/ΔE² = 1.01 eV²/ΔE² to the static permittivity. So the permittivity here is too low, by at most 92 × 1.01/17.74² = 0.30, and by less as far as those transitions lie higher.

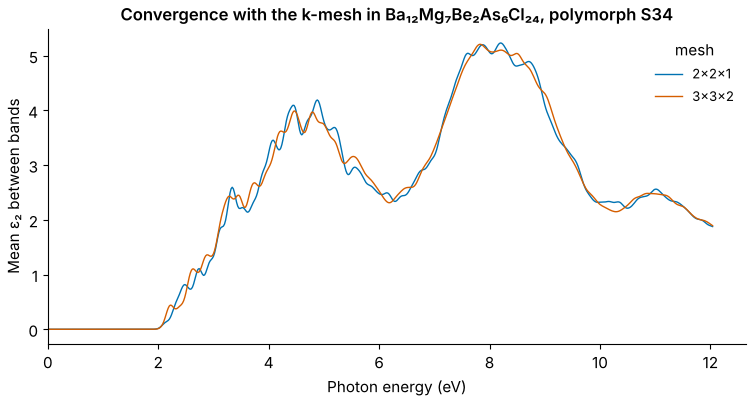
The mean ε₂ of transitions between bands on each k-mesh, as calculated, with no shift and no further smoothing.

#### The gap

The band edges were sought on the finer mesh and in a further run at the held density, at Γ and at the band edges' own points. These are VASP's levels in eV round the gap, where the edges and the least direct gap lie.

```
 k-point     5 :       0.5000    0.5000    0.2500
  band No.  band energies     occupation
    197       3.5234      2.00000
    198       3.8506      2.00000
    199       6.0750      0.00000
    200       6.2834      0.00000
 k-point     3 :       0.0000    0.0000    0.0000
  band No.  band energies     occupation
    197       3.4771      2.00000
    198       3.5623      2.00000
    199       5.6052      0.00000
    200       5.9178      0.00000
```

So r²SCAN+rVV10 has the valence top at (0.5, 0.5, 0.25) and the conduction bottom at Γ, and its gap is 5.6052 − 3.8506 = 1.755 eV. The least direct gap is 2.043 eV, at Γ.

A semilocal functional tends to make gaps too narrow, so the levels were calculated again in the hybrid HSE06. A gap needs fewer k-points than a spectrum does. It was run at 500 eV on a 2×2×1 mesh, with the band edges' own points added at no weight where the mesh lacks them. r²SCAN was run first with the same settings and no rVV10, to give the starting orbitals and a gap to compare with.

```
 k-point     4 :       0.5000    0.5000    0.0000
  band No.  band energies     occupation
    197       3.5513      2.00000
    198       3.8797      2.00000
    199       6.1251      0.00000
    200       6.3344      0.00000
 k-point     1 :       0.0000    0.0000    0.0000
  band No.  band energies     occupation
    197       3.5060      2.00000
    198       3.5904      2.00000
    199       5.6626      0.00000
    200       5.9824      0.00000
```

Its gap is 5.6626 − 3.8797 = 1.783 eV, and its least direct gap among these few points 2.072 eV. The hybrid then took these settings and cycles.

```
ENCUT = 500
NBANDS = 240
GGA = PE
LHFCALC = True
HFSCREEN = 0.20787
PRECFOCK = Fast
```

```
       N       E                     dE             d eps       ncg     rms          rms(c)
DAV:   1    -0.262596572887E+03   -0.26260E+03   -0.16894E+01  3056   0.129E+01    0.687E+00
DAV:   2    -0.262678562598E+03   -0.81990E-01   -0.52218E-01  4016   0.307E+00    0.605E+00
DAV:   3    -0.262662291872E+03    0.16271E-01   -0.32081E-02  3136   0.565E-01    0.456E+00
DAV:   4    -0.262651287465E+03    0.11004E-01   -0.97884E-03  2672   0.243E-01    0.339E+00
DAV:   5    -0.262646537846E+03    0.47496E-02   -0.49349E-03  2144   0.187E-01    0.251E+00
DAV:   6    -0.262644438596E+03    0.20992E-02   -0.23841E-03  2112   0.209E-01    0.186E+00
DAV:   7    -0.262643462362E+03    0.97623E-03   -0.11549E-03  1680   0.184E-01    0.139E+00
DAV:   8    -0.262643013787E+03    0.44857E-03   -0.82952E-04  1680   0.198E-01
   1 F= -.26264301E+03 E0= -.26264301E+03  d E =-.291215E-14
```

These are its levels at every point that was run.

```
 k-point     1 :       0.0000    0.0000    0.0000
  band No.  band energies     occupation
    197       3.2296      2.00000
    198       3.3153      2.00000
    199       5.6707      0.00000
    200       6.0859      0.00000
 k-point     2 :       0.5000    0.0000    0.0000
  band No.  band energies     occupation
    197       3.3960      2.00000
    198       3.5222      2.00000
    199       6.0175      0.00000
    200       6.5362      0.00000
 k-point     3 :       0.0000    0.5000    0.0000
  band No.  band energies     occupation
    197       3.3548      2.00000
    198       3.5660      2.00000
    199       6.1750      0.00000
    200       6.4791      0.00000
 k-point     4 :       0.5000    0.5000    0.0000
  band No.  band energies     occupation
    197       3.2666      2.00000
    198       3.6227      2.00000
    199       6.1272      0.00000
    200       6.4119      0.00000
 k-point     5 :      -0.3333    0.3333    0.0000
  band No.  band energies     occupation
    197       3.3179      2.00000
    198       3.6018      2.00000
    199       6.3033      0.00000
    200       6.5581      0.00000
```

The valence top lies at (0.5, 0.5, 0) and the conduction bottom at Γ, so the gap is 5.6707 − 3.6227 = 2.048 eV. Among these points the least direct gap is 2.355 eV, at Γ. At the same settings the hybrid thus changes the gap by +0.265 eV. Those settings, with no rVV10, a lower cutoff and fewer points, take the gap from r²SCAN+rVV10's 1.755 to 1.783 eV, which no error bar here covers. Against the gap of the spectrum's own bands, HSE06's lies 2.0480 − 1.7546 = 0.2934 eV higher. Moving all their empty levels up by that puts their least direct gap at 2.043 + 0.293 = 2.34 eV.

For an error bar both were run again on a 1×1×1 mesh. First r²SCAN, then HSE06:

```
 k-point     2 :      -0.3333    0.3333    0.0000
  band No.  band energies     occupation
    197       3.6726      2.00000
    198       3.9168      0.00022
    199       6.2951      0.00000
    200       6.5099      0.00000
 k-point     1 :       0.0000    0.0000    0.0000
  band No.  band energies     occupation
    197       3.5784      2.00000
    198       3.6652      2.00000
    199       5.7170      0.00000
    200       5.9957      0.00000
```

```
 k-point     2 :      -0.3333    0.3333    0.0000
  band No.  band energies     occupation
    197       3.4036      1.99998
    198       3.6846      0.00000
    199       6.3505      0.00000
    200       6.6123      0.00000
 k-point     1 :       0.0000    0.0000    0.0000
  band No.  band energies     occupation
    197       3.2677      2.00000
    198       3.3384      2.00000
    199       5.7722      0.00000
    200       6.1330      0.00000
```

Filled bands are counted from the number of electrons, so the lower half of each point's levels is filled. VASP prints other occupations for some, since it smears them, and points of no weight don't set its Fermi level.

Here the gaps are 5.7170 − 3.9168 = 1.800 eV and 5.7722 − 3.6846 = 2.088 eV, so the hybrid's change is +0.287 eV. HSE06's gaps on the two meshes differ by |2.0480 − 2.0876| = 0.0396 eV.

Heavy atoms' orbitals make up part of the band edges, so r²SCAN was also run with spinors and spin–orbit coupling, self-consistently on a 2×2×1 mesh with the band edges' own points added. Without the coupling it gave edges that are already printed above. These are the edges with it, where each level holds one electron.

```
 k-point     5 :      -0.3333    0.3333    0.0000
  band No.  band energies     occupation
    393       3.5936      1.00000
    394       3.6312      1.00000
    395       3.8569      1.00000
    396       3.8840      1.00000
    397       6.2431      0.00000
    398       6.2503      0.00000
    399       6.4529      0.00000
    400       6.4677      0.00000
 k-point     1 :       0.0000    0.0000    0.0000
  band No.  band energies     occupation
    393       3.5055      1.00000
    394       3.5055      1.00000
    395       3.6197      1.00000
    396       3.6197      1.00000
    397       5.6620      0.00000
    398       5.6620      0.00000
    399       5.9805      0.00000
    400       5.9805      0.00000
```

The gap goes from 5.6626 − 3.8797 = 1.783 eV to 5.6620 − 3.8840 = 1.778 eV, a change of -0.005 eV. Added to HSE06's gap, that gives 2.04 eV. The spectrum below leaves the coupling out.

#### Which transitions are allowed

A transition's oscillator strength along an axis is f = ΔE |r|² / (ħ²/2m), with r the dipole between its two states, read from VASP's file WAVEDER. It is added up over degenerate levels, for one spin. ħ²/2m is 3.810 eV Å². Here and below, physical constants are CODATA's. V1 is the highest filled band and C1 the lowest empty one. Here a transition counts as allowed if f reaches 0.05 along some axis, as forbidden if it stays under 0.001, and as weak in between. These are the lowest at the points of the further run, among those from at most the 11 highest filled bands to at most the 7 lowest empty ones, with r²SCAN+rVV10's own energies.

At (0.167, 0.167, 0.25):

| ΔE (eV) | From | To | r² along x, y, z (Å²) | f along x | f along y | f along z | Kind |
| --- | --- | --- | --- | --- | --- | --- | --- |
| 2.112 | V1 (As p 86%) | C1 (Be p 20%, Mg s 15%, As p 13%, As d 12% and Ba d 11%) | 0.0261, 0.0463, 0.0232 | 0.0145 | 0.0257 | 0.0129 | weak |
| 2.215 | V2 (As p 87%) | C1 (Be p 20%, Mg s 15%, As p 13%, As d 12% and Ba d 11%) | 0.3587, 0.2226, 0.0023 | 0.2085 | 0.1294 | 0.0013 | allowed |
| 2.353 | V3 (As p 84%) | C1 (Be p 20%, Mg s 15%, As p 13%, As d 12% and Ba d 11%) | 0.0322, 0.0972, 0.0943 | 0.0199 | 0.0600 | 0.0582 | allowed |
| 2.423 | V1 (As p 86%) | C2 (Ba d 40%, Mg s 12% and As p 12%) | 0.0848, 0.0307, 0.0571 | 0.0539 | 0.0196 | 0.0363 | allowed |
| 2.526 | V2 (As p 87%) | C2 (Ba d 40%, Mg s 12% and As p 12%) | 0.0800, 0.0665, 0.0213 | 0.0530 | 0.0441 | 0.0141 | allowed |
| 2.567 | V4 (As p 84%) | C1 (Be p 20%, Mg s 15%, As p 13%, As d 12% and Ba d 11%) | 0.0169, 0.3301, 0.0150 | 0.0114 | 0.2224 | 0.0101 | allowed |
| 2.612 | V1 (As p 86%) | C3 (Ba d 23%, Mg s 18%, As p 13% and As d 10%) | 0.2210, 0.1131, 0.0309 | 0.1515 | 0.0776 | 0.0212 | allowed |
| 2.632 | V5 (As p 82%) | C1 (Be p 20%, Mg s 15%, As p 13%, As d 12% and Ba d 11%) | 0.0543, 0.2548, 0.0154 | 0.0375 | 0.1760 | 0.0107 | allowed |
| 2.664 | V3 (As p 84%) | C2 (Ba d 40%, Mg s 12% and As p 12%) | 0.0140, 0.0389, 0.0615 | 0.0098 | 0.0272 | 0.0430 | weak |
| 2.714 | V2 (As p 87%) | C3 (Ba d 23%, Mg s 18%, As p 13% and As d 10%) | 0.1989, 0.0582, 0.0164 | 0.1417 | 0.0415 | 0.0117 | allowed |
| 2.739 | V1 (As p 86%) | C4 (Ba d 22%, Mg s 16%, As p 14% and As s 12%) | 0.0017, 0.1631, 0.0425 | 0.0012 | 0.1172 | 0.0306 | allowed |
| 2.753 | V6 (As p 82%) | C1 (Be p 20%, Mg s 15%, As p 13%, As d 12% and Ba d 11%) | 0.0051, 0.0921, 0.0322 | 0.0037 | 0.0665 | 0.0232 | allowed |

At (-0.333, 0.333, 0):

| ΔE (eV) | From | To | r² along x, y, z (Å²) | f along x | f along y | f along z | Kind |
| --- | --- | --- | --- | --- | --- | --- | --- |
| 2.360 | V1 (As p 88%) | C1 (Be p 24%, As p 19%, Ba d 16% and As d 11%) | 0.0252, 0.0317, 0.0013 | 0.0156 | 0.0196 | 0.0008 | weak |
| 2.568 | V1 (As p 88%) | C2 (Be p 24%, As p 24%, Ba d 21% and As d 11%) | 0.0280, 0.0665, 0.0326 | 0.0189 | 0.0448 | 0.0220 | weak |
| 2.619 | V2 (As p 86%) | C1 (Be p 24%, As p 19%, Ba d 16% and As d 11%) | 0.0057, 0.0738, 0.0849 | 0.0039 | 0.0507 | 0.0584 | allowed |
| 2.776 | V1 (As p 88%) | C3 (Ba d 21%, Mg s 19% and As p 16%) | 0.2686, 0.0129, 0.0708 | 0.1957 | 0.0094 | 0.0516 | allowed |
| 2.779 | V3 (As p 85%) | C1 (Be p 24%, As p 19%, Ba d 16% and As d 11%) | 0.0008, 0.1043, 0.0350 | 0.0006 | 0.0761 | 0.0255 | allowed |
| 2.827 | V2 (As p 86%) | C2 (Be p 24%, As p 24%, Ba d 21% and As d 11%) | 0.0028, 0.0201, 0.0030 | 0.0021 | 0.0149 | 0.0022 | weak |
| 2.897 | V1 (As p 88%) | C4 (Ba d 36% and Mg s 15%) | 0.1388, 0.0225, 0.0813 | 0.1056 | 0.0171 | 0.0619 | allowed |
| 2.987 | V3 (As p 85%) | C2 (Be p 24%, As p 24%, Ba d 21% and As d 11%) | 0.0155, 0.0048, 0.0359 | 0.0121 | 0.0038 | 0.0282 | weak |
| 3.035 | V2 (As p 86%) | C3 (Ba d 21%, Mg s 19% and As p 16%) | 0.0334, 0.0738, 0.0072 | 0.0266 | 0.0588 | 0.0057 | allowed |
| 3.065 | V4 (As p 80%) | C1 (Be p 24%, As p 19%, Ba d 16% and As d 11%) | 0.1201, 0.0573, 0.0217 | 0.0966 | 0.0461 | 0.0175 | allowed |
| 3.117 | V1 (As p 88%) | C5 (Ba d 26%, Mg s 14%, As p 13% and As d 10%) | 0.0477, 0.1586, 0.0021 | 0.0390 | 0.1298 | 0.0017 | allowed |
| 3.146 | V5 (As p 82%) | C1 (Be p 24%, As p 19%, Ba d 16% and As d 11%) | 0.0272, 0.1367, 0.0970 | 0.0225 | 0.1129 | 0.0801 | allowed |

At Γ:

| ΔE (eV) | From | To | r² along x, y, z (Å²) | f along x | f along y | f along z | Kind |
| --- | --- | --- | --- | --- | --- | --- | --- |
| 2.043 | V1 (As p 87%) | C1 (Be p 20%, Mg s 15%, As s 12%, As p 11%, As d 11% and Ba d 10%) | 0.3426, 0.2538, 0.0164 | 0.1837 | 0.1361 | 0.0088 | allowed |
| 2.128 | V2 (As p 87%) | C1 (Be p 20%, Mg s 15%, As s 12%, As p 11%, As d 11% and Ba d 10%) | 0.3143, 0.0000, 0.0071 | 0.1756 | 0.0000 | 0.0040 | allowed |
| 2.278 | V3 (As p 80%) | C1 (Be p 20%, Mg s 15%, As s 12%, As p 11%, As d 11% and Ba d 10%) | 0.3493, 0.0010, 0.2043 | 0.2088 | 0.0006 | 0.1222 | allowed |
| 2.355 | V1 (As p 87%) | C2 (Ba d 45% and Mg s 14%) | 0.1427, 0.0168, 0.0073 | 0.0882 | 0.0104 | 0.0045 | allowed |
| 2.424 | V4 (As p 84%) | C1 (Be p 20%, Mg s 15%, As s 12%, As p 11%, As d 11% and Ba d 10%) | 0.0331, 0.2901, 0.0046 | 0.0211 | 0.1846 | 0.0029 | allowed |
| 2.441 | V2 (As p 87%) | C2 (Ba d 45% and Mg s 14%) | 0.0026, 0.0057, 0.0260 | 0.0016 | 0.0037 | 0.0166 | weak |
| 2.484 | V5 (As p 84%) | C1 (Be p 20%, Mg s 15%, As s 12%, As p 11%, As d 11% and Ba d 10%) | 0.0281, 0.5373, 0.0320 | 0.0183 | 0.3503 | 0.0209 | allowed |
| 2.538 | V6 (As p 83%) | C1 (Be p 20%, Mg s 15%, As s 12%, As p 11%, As d 11% and Ba d 10%) | 0.0121, 0.1944, 0.0134 | 0.0081 | 0.1295 | 0.0089 | allowed |
| 2.590 | V3 (As p 80%) | C2 (Ba d 45% and Mg s 14%) | 0.0281, 0.0303, 0.0478 | 0.0191 | 0.0206 | 0.0325 | weak |
| 2.630 | V1 (As p 87%) | C3 (As s 21%, Ba d 13%, Mg s 12% and As p 12%) | 1.3695, 0.3413, 0.1278 | 0.9453 | 0.2356 | 0.0882 | allowed |
| 2.691 | V1 (As p 87%) | C4 (Mg s 29%, Ba d 17%, As p 12% and As d 11%) | 0.1120, 0.0013, 0.0026 | 0.0791 | 0.0009 | 0.0019 | allowed |
| 2.715 | V2 (As p 87%) | C3 (As s 21%, Ba d 13%, Mg s 12% and As p 12%) | 0.4488, 0.1433, 0.0106 | 0.3198 | 0.1022 | 0.0075 | allowed |

The lowest transition, at Γ, goes from As p 87% to Be p 20%, Mg s 15%, As s 12%, As p 11%, As d 11% and Ba d 10%. It is allowed, with f = 0.184 along x.

#### The spectrum

These are rows of VASP's imaginary part, every 0.1 eV and then every 0.5, on the 3×3×2 mesh, from just under the gap, before any shift.

```
  frequency dependent IMAGINARY DIELECTRIC FUNCTION (independent particle, no local field effects) density-density
     E(ev)      X         Y         Z
    1.800000    0.000001    0.000003    0.000001
    1.900000    0.000323    0.000513    0.000265
    2.000000    0.016692    0.016678    0.008577
    2.100000    0.245036    0.142058    0.056415
    2.200000    0.760743    0.404535    0.100445
    2.300000    0.569903    0.394393    0.158383
    2.400000    0.509500    0.476862    0.303178
    2.500000    0.807614    0.927934    0.335850
    2.600000    1.295160    1.559346    0.416784
    2.700000    1.369521    1.195737    0.515017
    2.800000    1.309330    1.516501    0.727377
    2.900000    1.477662    1.753578    0.832885
    3.000000    1.964179    1.325350    0.845586
    3.100000    2.866496    1.818626    0.831027
    3.200000    2.976748    2.747280    1.111499
    3.300000    3.238435    2.831646    1.161378
    3.400000    3.037921    2.873380    1.206272
    3.500000    2.854164    2.823270    1.498523
    3.600000    2.728349    2.361543    1.753649
    3.700000    3.411750    2.228526    2.221518
    3.800000    3.558015    2.259331    2.108764
    3.900000    3.586744    2.407850    2.205992
    4.000000    3.570418    2.527428    2.700804
    4.100000    3.867159    2.762842    3.099433
    4.200000    3.970343    3.378872    3.520174
    4.300000    3.706406    3.261742    3.922629
    4.400000    3.930100    3.418227    4.129438
    4.500000    4.159506    3.491099    4.191296
    4.600000    3.680535    3.495066    3.815350
    4.700000    3.490178    3.413623    4.224989
    4.800000    3.377495    3.523959    5.012137
    4.900000    3.010376    3.449863    4.949809
    5.000000    2.910381    3.527333    4.780711
    5.100000    2.721047    3.484901    4.441496
    5.200000    2.567656    3.224370    4.553561
    5.300000    2.543740    2.904316    3.991055
    5.400000    2.622779    2.766854    3.728074
    5.500000    2.626700    3.039820    3.811036
    5.600000    2.474381    3.161147    3.717339
    5.700000    2.360987    2.841130    3.572608
    5.800000    2.320006    2.707925    3.302244
    5.900000    2.257992    2.685580    3.089921
    6.000000    2.145002    2.543746    2.886564
    6.100000    2.066228    2.317999    2.726622
    6.200000    2.049781    2.193596    2.703433
    6.300000    2.192844    2.356494    2.694558
    6.400000    2.339677    2.377225    2.833462
    6.500000    2.369167    2.370776    3.011921
    6.600000    2.435917    2.430111    2.921865
    6.700000    2.677094    2.537055    2.948452
    6.800000    3.021500    2.720222    3.116794
    6.900000    3.166726    2.839497    3.299221
    7.000000    3.265107    3.122910    3.528338
    7.100000    3.530742    3.472408    3.735912
    7.200000    3.745848    3.772356    4.053061
    7.300000    3.995915    3.965421    4.464651
    7.400000    4.463654    4.248571    4.559374
    7.500000    4.719202    4.743933    4.620648
    7.600000    4.726387    5.035850    4.911515
    7.700000    4.899645    5.270285    5.025664
    7.800000    5.148149    5.399604    5.020950
    7.900000    5.223152    5.303465    4.949920
    8.000000    5.174307    5.145845    4.919933
    8.100000    4.997139    5.273480    4.960553
    8.200000    4.996793    5.389720    4.927943
    8.300000    5.084786    5.279558    4.812102
    8.400000    5.113444    5.171536    4.733741
    8.500000    5.137982    5.168012    4.792202
    8.600000    5.050924    5.003162    4.691170
    8.700000    4.940010    4.788956    4.647840
    8.800000    4.672035    4.571998    4.577745
    8.900000    4.455577    4.376408    4.428019
    9.000000    4.360624    4.343588    4.228525
    9.100000    4.119564    4.098651    4.017655
    9.200000    3.830351    3.772523    3.666589
    9.300000    3.540315    3.449120    3.460393
    9.400000    3.277505    3.192296    3.285927
    9.500000    3.142869    3.091258    3.011611
    9.600000    2.994566    2.903296    2.777482
    9.700000    2.750793    2.683862    2.571856
    9.800000    2.590959    2.494879    2.412263
    9.900000    2.487933    2.392788    2.290176
   10.000000    2.368724    2.274714    2.205736
   10.100000    2.237810    2.159232    2.272064
   10.200000    2.149213    2.061423    2.287961
   10.300000    2.191101    2.034721    2.228234
   10.400000    2.287311    2.075022    2.227453
   10.500000    2.361858    2.144151    2.285262
   10.600000    2.434653    2.301632    2.363630
   10.700000    2.495029    2.374752    2.402823
   10.800000    2.595640    2.405532    2.409138
   10.900000    2.596293    2.499741    2.336783
   11.000000    2.572524    2.552256    2.297657
   11.100000    2.567792    2.490003    2.336419
   11.200000    2.519267    2.433597    2.388963
   11.300000    2.391851    2.348418    2.363749
   11.400000    2.309391    2.285622    2.252990
   11.500000    2.295355    2.260830    2.178484
   11.600000    2.207383    2.153749    2.115103
   11.700000    2.102501    2.020957    2.055679
   11.800000    2.036829    1.954163    2.022338
   11.900000    2.008710    1.939994    2.000842
   12.000000    1.950108    1.892961    1.923074
   12.500000    1.456164    1.508684    1.438063
   13.000000    1.168489    1.199831    1.181999
   13.500000    1.155224    1.082146    1.098518
   14.000000    1.474636    1.384685    1.359320
   14.500000    1.729666    1.721218    1.721138
   15.000000    1.488050    1.469361    1.585654
   15.500000    1.410661    1.391882    1.499404
   16.000000    1.403753    1.561047    1.375703
   16.500000    1.643641    1.746301    1.563432
   17.000000    2.186434    2.240707    2.237217
   17.500000    2.611612    2.813516    2.648799
```

Every transition under 30 eV was moved up by the 0.293 eV that brings the gap to HSE06's, with its dipole kept, and ε₁ was found again. That takes the mean static permittivity from 4.57 to 4.41, with principal values from 4.31 to 4.53.

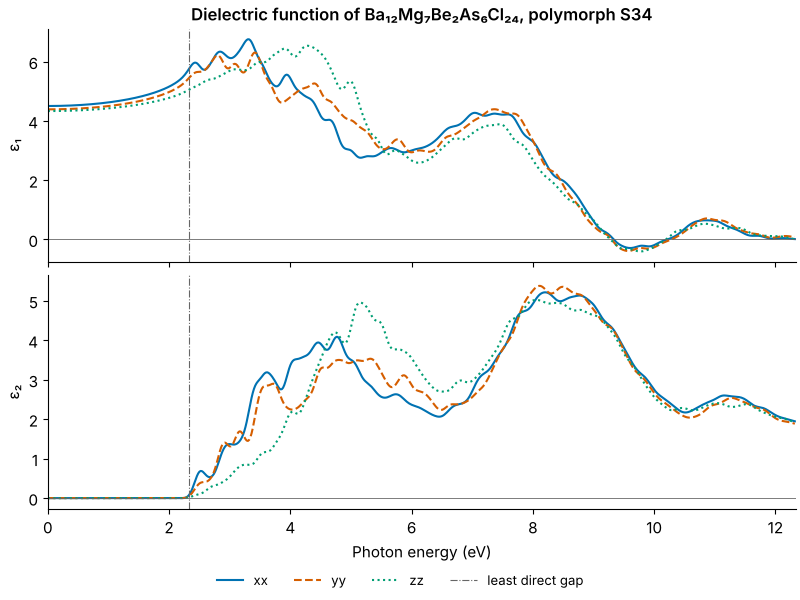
The real (top) and imaginary (bottom) diagonal parts of the dielectric tensor from independent transitions in r²SCAN+rVV10, moved up by 0.29 eV to HSE06's gap, smoothed by 0.05 eV.

The table gives the tensor that results, in the axes above, each value as a mean over 0.02 eV. The complex index is n + ik = √ε, the absorption coefficient is α = 4πk/λ, and the reflectance face on is |(√ε − 1)/(√ε + 1)|². In the table n, k and α are those of the mean of the tensor's diagonal, and R is the mean over its three principal polarisations.

| Energy (eV) | ε₁ xx | ε₁ yy | ε₁ zz | ε₁ xy | ε₁ xz | ε₁ yz | ε₂ xx | ε₂ yy | ε₂ zz | ε₂ xy | ε₂ xz | ε₂ yz | n | k | α (1/µm) | R (%) |
| --- | --- | --- | --- | --- | --- | --- | --- | --- | --- | --- | --- | --- | --- | --- | --- | --- |
| 0.0 | 4.50 | 4.39 | 4.33 | 0.00 | -0.07 | 0.00 | 0.00 | 0.00 | 0.00 | 0.00 | 0.00 | 0.00 | 2.099 | 0.000 | 0.00 | 12.6 |
| 0.5 | 4.53 | 4.42 | 4.35 | 0.00 | -0.07 | 0.00 | 0.00 | 0.00 | 0.00 | 0.00 | 0.00 | 0.00 | 2.106 | 0.000 | 0.00 | 12.7 |
| 1.0 | 4.62 | 4.50 | 4.42 | 0.00 | -0.07 | 0.01 | 0.00 | 0.00 | 0.00 | 0.00 | 0.00 | 0.00 | 2.125 | 0.000 | 0.00 | 13.0 |
| 1.4 | 4.76 | 4.62 | 4.52 | 0.00 | -0.08 | 0.01 | 0.00 | 0.00 | 0.00 | 0.00 | 0.00 | 0.00 | 2.153 | 0.000 | 0.00 | 13.4 |
| 1.5 | 4.80 | 4.66 | 4.55 | 0.00 | -0.08 | 0.01 | 0.00 | 0.00 | 0.00 | 0.00 | 0.00 | 0.00 | 2.162 | 0.000 | 0.00 | 13.5 |
| 1.6 | 4.86 | 4.71 | 4.59 | 0.00 | -0.08 | 0.01 | 0.00 | 0.00 | 0.00 | 0.00 | 0.00 | 0.00 | 2.172 | 0.000 | 0.00 | 13.6 |
| 1.7 | 4.91 | 4.76 | 4.63 | 0.00 | -0.08 | 0.01 | 0.00 | 0.00 | 0.00 | 0.00 | 0.00 | 0.00 | 2.183 | 0.000 | 0.00 | 13.8 |
| 1.8 | 4.98 | 4.82 | 4.67 | 0.00 | -0.09 | 0.01 | 0.00 | 0.00 | 0.00 | 0.00 | 0.00 | 0.00 | 2.196 | 0.000 | 0.00 | 14.0 |
| 1.9 | 5.06 | 4.89 | 4.72 | 0.00 | -0.09 | 0.01 | 0.00 | 0.00 | 0.00 | 0.00 | 0.00 | 0.00 | 2.211 | 0.000 | 0.00 | 14.2 |
| 2.0 | 5.15 | 4.97 | 4.77 | 0.00 | -0.09 | 0.01 | 0.00 | 0.00 | 0.00 | 0.00 | 0.00 | 0.00 | 2.229 | 0.000 | 0.00 | 14.5 |
| 2.1 | 5.27 | 5.07 | 4.84 | 0.00 | -0.10 | 0.01 | 0.00 | 0.00 | 0.00 | 0.00 | 0.00 | 0.00 | 2.249 | 0.000 | 0.00 | 14.8 |
| 2.2 | 5.42 | 5.19 | 4.92 | 0.00 | -0.10 | 0.01 | 0.00 | 0.00 | 0.00 | 0.00 | 0.00 | 0.00 | 2.275 | 0.000 | 0.00 | 15.1 |
| 2.3 | 5.65 | 5.38 | 5.02 | 0.00 | -0.10 | 0.01 | 0.00 | 0.00 | 0.00 | 0.00 | 0.00 | 0.00 | 2.313 | 0.000 | 0.00 | 15.7 |
| 2.4 | 6.01 | 5.62 | 5.13 | 0.00 | -0.07 | 0.01 | 0.27 | 0.16 | 0.06 | -0.02 | 0.01 | 0.00 | 2.363 | 0.034 | 0.82 | 16.4 |
| 2.5 | 5.87 | 5.65 | 5.22 | 0.01 | -0.11 | 0.03 | 0.77 | 0.41 | 0.10 | -0.02 | 0.08 | -0.03 | 2.364 | 0.091 | 2.31 | 16.5 |
| 2.6 | 5.67 | 5.71 | 5.36 | 0.02 | -0.18 | 0.06 | 0.57 | 0.39 | 0.17 | -0.02 | 0.09 | -0.01 | 2.363 | 0.080 | 2.10 | 16.5 |
| 2.7 | 5.97 | 5.98 | 5.40 | 0.04 | -0.28 | 0.11 | 0.51 | 0.50 | 0.31 | -0.02 | 0.06 | 0.01 | 2.407 | 0.091 | 2.49 | 17.1 |
| 2.8 | 6.36 | 6.31 | 5.47 | -0.01 | -0.33 | 0.09 | 0.80 | 0.95 | 0.33 | 0.01 | -0.08 | 0.14 | 2.463 | 0.141 | 3.99 | 18.0 |
| 2.9 | 6.29 | 5.92 | 5.58 | 0.01 | -0.21 | -0.03 | 1.30 | 1.53 | 0.42 | -0.16 | -0.17 | 0.11 | 2.445 | 0.222 | 6.52 | 18.0 |
| 3.0 | 6.08 | 5.71 | 5.70 | 0.24 | -0.17 | 0.01 | 1.39 | 1.21 | 0.53 | -0.07 | -0.06 | 0.08 | 2.424 | 0.215 | 6.54 | 17.7 |
| 3.1 | 6.19 | 6.04 | 5.75 | 0.20 | -0.25 | -0.01 | 1.34 | 1.57 | 0.73 | 0.07 | -0.08 | 0.16 | 2.461 | 0.246 | 7.74 | 18.2 |
| 3.2 | 6.47 | 5.55 | 5.71 | 0.16 | -0.33 | -0.15 | 1.49 | 1.74 | 0.84 | 0.10 | -0.07 | 0.21 | 2.447 | 0.277 | 8.98 | 18.2 |
| 3.3 | 6.86 | 5.80 | 5.70 | 0.24 | -0.37 | -0.29 | 2.03 | 1.32 | 0.85 | 0.05 | -0.30 | 0.04 | 2.490 | 0.281 | 9.40 | 18.7 |
| 3.4 | 6.48 | 6.43 | 5.89 | 0.42 | -0.20 | -0.24 | 2.88 | 1.89 | 0.85 | 0.37 | -0.34 | -0.15 | 2.531 | 0.370 | 12.75 | 19.8 |
| 3.5 | 6.03 | 6.06 | 6.02 | -0.01 | -0.17 | -0.07 | 2.98 | 2.76 | 1.12 | 0.65 | -0.37 | -0.24 | 2.499 | 0.458 | 16.23 | 20.0 |
| 3.6 | 5.64 | 5.42 | 5.95 | -0.26 | -0.06 | 0.04 | 3.26 | 2.85 | 1.16 | 0.43 | -0.33 | -0.19 | 2.433 | 0.498 | 18.18 | 19.5 |
| 3.7 | 5.24 | 5.19 | 6.20 | -0.21 | -0.12 | 0.12 | 3.07 | 2.92 | 1.24 | 0.32 | -0.27 | -0.18 | 2.407 | 0.501 | 18.77 | 19.2 |
| 3.8 | 5.09 | 4.61 | 6.31 | -0.41 | -0.12 | 0.26 | 2.80 | 2.78 | 1.49 | 0.41 | -0.37 | -0.01 | 2.363 | 0.498 | 19.20 | 18.6 |
| 3.9 | 5.60 | 4.64 | 6.49 | -0.57 | -0.10 | 0.08 | 2.76 | 2.33 | 1.78 | 0.10 | -0.43 | 0.18 | 2.409 | 0.476 | 18.81 | 18.8 |
| 4.0 | 5.47 | 4.80 | 6.30 | -0.44 | 0.05 | -0.11 | 3.46 | 2.23 | 2.24 | -0.11 | -0.53 | 0.06 | 2.413 | 0.548 | 22.21 | 19.3 |
| 4.1 | 5.04 | 4.96 | 6.10 | -0.28 | 0.22 | -0.03 | 3.51 | 2.26 | 2.11 | -0.09 | -0.43 | -0.12 | 2.382 | 0.551 | 22.90 | 19.1 |
| 4.2 | 4.90 | 5.11 | 6.50 | -0.33 | 0.20 | 0.18 | 3.58 | 2.41 | 2.24 | -0.08 | -0.37 | -0.06 | 2.414 | 0.568 | 24.19 | 19.6 |
| 4.3 | 4.78 | 5.12 | 6.54 | -0.33 | 0.39 | 0.14 | 3.62 | 2.55 | 2.74 | -0.17 | -0.35 | 0.15 | 2.420 | 0.613 | 26.71 | 20.0 |
| 4.4 | 4.62 | 5.35 | 6.47 | -0.24 | 0.41 | -0.04 | 3.91 | 2.84 | 3.14 | -0.29 | -0.03 | 0.18 | 2.436 | 0.676 | 30.16 | 20.7 |
| 4.5 | 4.11 | 4.98 | 6.29 | -0.12 | 0.08 | -0.09 | 3.95 | 3.38 | 3.51 | -0.21 | 0.05 | 0.07 | 2.388 | 0.757 | 34.52 | 20.9 |
| 4.6 | 4.01 | 4.69 | 6.05 | -0.16 | 0.03 | -0.11 | 3.68 | 3.24 | 3.91 | -0.25 | -0.25 | 0.03 | 2.346 | 0.769 | 35.86 | 20.4 |
| 4.7 | 4.05 | 4.62 | 5.62 | -0.01 | 0.28 | -0.12 | 3.97 | 3.46 | 4.20 | -0.29 | -0.24 | -0.04 | 2.335 | 0.830 | 39.56 | 21.0 |
| 4.8 | 3.37 | 4.31 | 5.07 | 0.02 | 0.32 | -0.06 | 4.14 | 3.50 | 4.18 | -0.13 | -0.06 | -0.17 | 2.242 | 0.879 | 42.77 | 20.7 |
| 4.9 | 3.02 | 4.08 | 5.10 | -0.06 | 0.22 | 0.14 | 3.65 | 3.47 | 3.80 | -0.16 | 0.07 | -0.17 | 2.182 | 0.834 | 41.43 | 19.5 |
| 5.0 | 3.05 | 4.05 | 5.47 | 0.03 | 0.04 | 0.23 | 3.50 | 3.40 | 4.30 | -0.19 | 0.04 | 0.00 | 2.215 | 0.843 | 42.73 | 19.8 |
| 5.1 | 2.76 | 3.86 | 4.82 | 0.09 | 0.05 | 0.16 | 3.36 | 3.52 | 5.01 | -0.05 | -0.11 | 0.15 | 2.158 | 0.918 | 47.45 | 20.1 |
| 5.2 | 2.77 | 3.72 | 4.16 | -0.11 | 0.12 | 0.05 | 2.99 | 3.45 | 4.93 | 0.10 | -0.12 | 0.16 | 2.091 | 0.906 | 47.75 | 19.2 |
| 5.3 | 2.82 | 3.58 | 3.62 | -0.36 | 0.18 | 0.08 | 2.90 | 3.55 | 4.77 | -0.13 | -0.09 | 0.13 | 2.043 | 0.914 | 49.12 | 18.9 |
| 5.4 | 2.80 | 3.21 | 3.48 | -0.20 | 0.12 | 0.03 | 2.70 | 3.48 | 4.44 | -0.47 | -0.02 | 0.29 | 1.988 | 0.890 | 48.73 | 18.0 |
| 5.5 | 2.93 | 3.04 | 3.13 | 0.12 | 0.08 | -0.17 | 2.55 | 3.19 | 4.52 | -0.42 | -0.11 | 0.23 | 1.950 | 0.877 | 48.88 | 17.6 |
| 5.6 | 3.07 | 3.05 | 2.79 | 0.20 | 0.14 | -0.16 | 2.54 | 2.88 | 3.95 | -0.27 | -0.14 | 0.16 | 1.909 | 0.819 | 46.47 | 16.5 |
| 5.7 | 3.09 | 3.32 | 3.04 | 0.20 | 0.23 | -0.24 | 2.63 | 2.77 | 3.74 | -0.13 | -0.20 | 0.14 | 1.941 | 0.785 | 45.36 | 16.3 |
| 5.8 | 2.97 | 3.42 | 2.96 | 0.11 | 0.36 | -0.28 | 2.62 | 3.04 | 3.79 | -0.11 | -0.05 | 0.04 | 1.942 | 0.811 | 47.68 | 16.7 |
| 5.9 | 2.93 | 3.06 | 2.83 | 0.09 | 0.28 | -0.28 | 2.46 | 3.15 | 3.70 | -0.15 | 0.05 | -0.06 | 1.900 | 0.817 | 48.89 | 16.3 |
| 6.0 | 3.01 | 2.91 | 2.65 | 0.14 | 0.28 | -0.20 | 2.36 | 2.83 | 3.56 | -0.17 | 0.08 | -0.12 | 1.862 | 0.783 | 47.64 | 15.5 |
| 6.1 | 3.06 | 3.02 | 2.58 | 0.15 | 0.23 | -0.20 | 2.32 | 2.71 | 3.30 | -0.11 | 0.16 | -0.13 | 1.856 | 0.748 | 46.23 | 14.9 |
| 6.2 | 3.10 | 2.99 | 2.61 | 0.13 | 0.15 | -0.20 | 2.24 | 2.68 | 3.07 | -0.15 | 0.18 | -0.23 | 1.849 | 0.720 | 45.25 | 14.4 |
| 6.3 | 3.19 | 2.94 | 2.71 | 0.23 | 0.07 | -0.04 | 2.14 | 2.53 | 2.88 | -0.18 | 0.15 | -0.34 | 1.848 | 0.681 | 43.49 | 13.9 |
| 6.4 | 3.35 | 3.03 | 2.88 | 0.31 | 0.07 | 0.17 | 2.07 | 2.30 | 2.73 | -0.11 | 0.09 | -0.20 | 1.867 | 0.634 | 41.11 | 13.6 |
| 6.5 | 3.57 | 3.32 | 3.08 | 0.35 | 0.12 | 0.08 | 2.06 | 2.20 | 2.70 | 0.02 | 0.09 | -0.03 | 1.920 | 0.603 | 39.75 | 13.7 |
| 6.6 | 3.77 | 3.50 | 3.25 | 0.27 | 0.11 | 0.00 | 2.20 | 2.36 | 2.70 | 0.13 | 0.17 | -0.07 | 1.971 | 0.614 | 41.08 | 14.4 |
| 6.7 | 3.82 | 3.52 | 3.44 | 0.19 | 0.01 | 0.01 | 2.35 | 2.38 | 2.86 | 0.13 | 0.20 | -0.11 | 1.998 | 0.633 | 42.98 | 14.9 |
| 6.8 | 3.88 | 3.66 | 3.37 | 0.20 | -0.08 | 0.08 | 2.38 | 2.38 | 3.01 | 0.13 | 0.13 | -0.12 | 2.013 | 0.643 | 44.34 | 15.3 |
| 6.9 | 4.07 | 3.81 | 3.39 | 0.20 | -0.08 | 0.09 | 2.44 | 2.44 | 2.92 | 0.20 | 0.06 | -0.06 | 2.040 | 0.637 | 44.55 | 15.5 |
| 7.0 | 4.29 | 3.98 | 3.59 | 0.12 | -0.07 | 0.09 | 2.70 | 2.55 | 2.96 | 0.28 | -0.03 | -0.04 | 2.093 | 0.654 | 46.39 | 16.3 |
| 7.1 | 4.25 | 4.09 | 3.72 | 0.01 | 0.03 | 0.06 | 3.04 | 2.72 | 3.12 | 0.25 | -0.04 | -0.01 | 2.122 | 0.697 | 50.16 | 17.1 |
| 7.2 | 4.15 | 4.24 | 3.82 | -0.01 | 0.02 | 0.05 | 3.17 | 2.85 | 3.31 | 0.23 | 0.02 | -0.04 | 2.144 | 0.725 | 52.90 | 17.7 |
| 7.3 | 4.23 | 4.39 | 3.85 | -0.07 | 0.01 | 0.06 | 3.28 | 3.15 | 3.55 | 0.22 | -0.04 | -0.05 | 2.176 | 0.764 | 56.52 | 18.5 |
| 7.4 | 4.25 | 4.40 | 3.88 | -0.11 | 0.08 | 0.10 | 3.55 | 3.49 | 3.75 | 0.21 | -0.06 | -0.07 | 2.201 | 0.817 | 61.26 | 19.4 |
| 7.5 | 4.20 | 4.31 | 3.90 | -0.18 | 0.14 | 0.18 | 3.75 | 3.78 | 4.09 | 0.17 | -0.02 | 0.00 | 2.213 | 0.875 | 66.51 | 20.2 |
| 7.6 | 4.24 | 4.23 | 3.65 | -0.22 | 0.14 | 0.13 | 4.02 | 3.99 | 4.49 | 0.11 | 0.08 | 0.10 | 2.219 | 0.938 | 72.26 | 21.1 |
| 7.7 | 4.10 | 4.27 | 3.32 | -0.25 | 0.07 | 0.06 | 4.49 | 4.27 | 4.55 | 0.01 | 0.10 | 0.11 | 2.214 | 1.002 | 78.22 | 21.9 |
| 7.8 | 3.68 | 4.10 | 3.25 | -0.19 | 0.05 | 0.03 | 4.73 | 4.78 | 4.64 | -0.09 | 0.08 | 0.10 | 2.197 | 1.073 | 84.80 | 22.7 |
| 7.9 | 3.44 | 3.70 | 3.04 | -0.10 | 0.04 | 0.01 | 4.74 | 5.06 | 4.93 | -0.11 | 0.09 | 0.09 | 2.163 | 1.135 | 90.86 | 23.4 |
| 8.0 | 3.34 | 3.35 | 2.67 | -0.04 | 0.03 | 0.01 | 4.91 | 5.27 | 5.02 | -0.08 | 0.07 | 0.11 | 2.129 | 1.189 | 96.43 | 24.0 |
| 8.1 | 3.01 | 2.90 | 2.38 | -0.05 | 0.05 | -0.07 | 5.17 | 5.41 | 5.03 | 0.00 | 0.11 | 0.11 | 2.080 | 1.250 | 102.64 | 24.7 |
| 8.2 | 2.62 | 2.46 | 2.13 | -0.15 | -0.04 | -0.07 | 5.23 | 5.30 | 4.95 | 0.01 | 0.11 | 0.03 | 2.011 | 1.282 | 106.58 | 24.9 |
| 8.3 | 2.25 | 2.32 | 1.99 | -0.19 | 0.00 | -0.02 | 5.16 | 5.15 | 4.93 | -0.07 | 0.05 | 0.04 | 1.964 | 1.293 | 108.74 | 24.9 |
| 8.4 | 2.06 | 2.21 | 1.78 | -0.20 | 0.00 | -0.08 | 4.99 | 5.28 | 4.95 | -0.17 | 0.12 | 0.11 | 1.933 | 1.312 | 111.72 | 25.1 |
| 8.5 | 2.00 | 1.83 | 1.53 | -0.11 | -0.08 | -0.15 | 5.00 | 5.38 | 4.93 | -0.30 | 0.09 | -0.01 | 1.896 | 1.345 | 115.88 | 25.6 |
| 8.6 | 1.80 | 1.48 | 1.32 | 0.04 | -0.06 | -0.05 | 5.09 | 5.27 | 4.80 | -0.32 | 0.02 | -0.06 | 1.846 | 1.369 | 119.32 | 26.0 |
| 8.7 | 1.55 | 1.28 | 1.25 | 0.15 | -0.05 | -0.01 | 5.11 | 5.17 | 4.74 | -0.26 | 0.04 | 0.00 | 1.810 | 1.383 | 121.97 | 26.2 |
| 8.8 | 1.25 | 1.00 | 1.04 | 0.22 | -0.07 | -0.04 | 5.15 | 5.17 | 4.79 | -0.15 | -0.01 | 0.01 | 1.768 | 1.425 | 127.06 | 27.0 |
| 8.9 | 0.92 | 0.66 | 0.82 | 0.21 | -0.01 | -0.05 | 5.04 | 4.98 | 4.68 | -0.04 | -0.04 | 0.02 | 1.697 | 1.443 | 130.16 | 27.5 |
| 9.0 | 0.62 | 0.46 | 0.66 | 0.15 | 0.04 | -0.09 | 4.92 | 4.78 | 4.65 | 0.01 | -0.01 | -0.01 | 1.643 | 1.456 | 132.80 | 27.8 |
| 9.1 | 0.35 | 0.26 | 0.40 | 0.10 | 0.02 | -0.05 | 4.66 | 4.57 | 4.58 | 0.03 | 0.06 | -0.05 | 1.573 | 1.462 | 134.89 | 28.2 |
| 9.2 | 0.26 | 0.20 | 0.15 | 0.04 | -0.03 | -0.05 | 4.44 | 4.37 | 4.41 | 0.00 | 0.06 | -0.01 | 1.519 | 1.451 | 135.29 | 28.1 |
| 9.3 | 0.08 | 0.01 | -0.03 | 0.06 | -0.06 | -0.09 | 4.35 | 4.34 | 4.22 | -0.05 | 0.06 | -0.05 | 1.469 | 1.463 | 137.88 | 28.7 |
| 9.4 | -0.15 | -0.26 | -0.25 | 0.10 | -0.09 | -0.06 | 4.09 | 4.07 | 3.99 | -0.03 | 0.01 | -0.08 | 1.385 | 1.462 | 139.32 | 29.2 |
| 9.5 | -0.25 | -0.37 | -0.33 | 0.10 | -0.06 | -0.02 | 3.81 | 3.75 | 3.65 | 0.00 | -0.05 | -0.10 | 1.310 | 1.426 | 137.26 | 28.9 |
| 9.6 | -0.30 | -0.40 | -0.31 | 0.08 | -0.02 | 0.01 | 3.53 | 3.43 | 3.45 | 0.00 | -0.03 | -0.06 | 1.255 | 1.383 | 134.56 | 28.3 |
| 9.7 | -0.26 | -0.30 | -0.39 | 0.09 | -0.03 | -0.02 | 3.27 | 3.19 | 3.27 | -0.01 | -0.03 | -0.05 | 1.213 | 1.337 | 131.42 | 27.4 |
| 9.8 | -0.19 | -0.28 | -0.41 | 0.10 | 0.00 | -0.02 | 3.14 | 3.08 | 3.00 | 0.02 | -0.05 | -0.08 | 1.181 | 1.301 | 129.19 | 26.8 |
| 9.9 | -0.25 | -0.32 | -0.35 | 0.07 | 0.02 | 0.01 | 2.98 | 2.89 | 2.77 | 0.03 | -0.03 | -0.07 | 1.138 | 1.264 | 126.83 | 26.2 |
| 10.0 | -0.20 | -0.27 | -0.26 | 0.06 | 0.02 | 0.01 | 2.73 | 2.66 | 2.55 | 0.01 | -0.01 | -0.07 | 1.099 | 1.205 | 122.13 | 25.0 |
| 10.1 | -0.08 | -0.15 | -0.11 | 0.08 | 0.00 | 0.03 | 2.59 | 2.49 | 2.41 | 0.00 | 0.00 | -0.08 | 1.092 | 1.143 | 117.00 | 23.1 |
| 10.2 | -0.01 | -0.06 | 0.00 | 0.10 | -0.02 | 0.07 | 2.49 | 2.39 | 2.28 | 0.03 | -0.01 | -0.05 | 1.086 | 1.098 | 113.55 | 21.9 |
| 10.3 | 0.06 | 0.01 | 0.20 | 0.09 | 0.00 | 0.05 | 2.36 | 2.27 | 2.21 | 0.06 | -0.03 | -0.02 | 1.088 | 1.046 | 109.19 | 20.2 |
| 10.4 | 0.18 | 0.12 | 0.32 | 0.07 | 0.00 | 0.03 | 2.23 | 2.15 | 2.28 | 0.06 | -0.03 | -0.02 | 1.103 | 1.006 | 106.05 | 18.9 |
| 10.5 | 0.36 | 0.26 | 0.32 | 0.08 | 0.03 | 0.03 | 2.16 | 2.06 | 2.29 | 0.06 | -0.05 | -0.04 | 1.119 | 0.969 | 103.13 | 17.6 |
| 10.6 | 0.53 | 0.43 | 0.37 | 0.07 | 0.05 | 0.05 | 2.19 | 2.03 | 2.22 | 0.10 | -0.01 | -0.02 | 1.148 | 0.936 | 100.58 | 16.4 |
| 10.7 | 0.62 | 0.57 | 0.48 | 0.02 | 0.02 | 0.03 | 2.29 | 2.07 | 2.22 | 0.13 | 0.02 | 0.00 | 1.188 | 0.924 | 100.17 | 15.8 |
| 10.8 | 0.65 | 0.69 | 0.54 | -0.03 | -0.02 | 0.00 | 2.37 | 2.16 | 2.29 | 0.08 | 0.00 | -0.01 | 1.221 | 0.931 | 101.89 | 15.8 |
| 10.9 | 0.65 | 0.72 | 0.52 | 0.00 | 0.00 | 0.01 | 2.44 | 2.31 | 2.37 | 0.04 | -0.08 | -0.06 | 1.242 | 0.956 | 105.59 | 16.4 |
| 11.0 | 0.64 | 0.65 | 0.47 | 0.03 | 0.09 | 0.06 | 2.50 | 2.37 | 2.40 | 0.07 | -0.05 | -0.06 | 1.241 | 0.976 | 108.85 | 16.9 |
| 11.1 | 0.57 | 0.65 | 0.40 | -0.01 | 0.07 | 0.08 | 2.60 | 2.41 | 2.41 | 0.11 | 0.00 | -0.02 | 1.239 | 0.997 | 112.21 | 17.5 |
| 11.2 | 0.44 | 0.60 | 0.36 | -0.07 | 0.08 | 0.09 | 2.60 | 2.51 | 2.33 | 0.08 | 0.01 | 0.01 | 1.223 | 1.014 | 115.14 | 18.1 |
| 11.3 | 0.38 | 0.45 | 0.39 | -0.08 | 0.08 | 0.07 | 2.57 | 2.55 | 2.30 | 0.03 | 0.03 | 0.06 | 1.207 | 1.025 | 117.44 | 18.5 |
| 11.4 | 0.30 | 0.33 | 0.40 | -0.08 | 0.07 | 0.03 | 2.57 | 2.48 | 2.34 | -0.04 | 0.07 | 0.07 | 1.189 | 1.035 | 119.60 | 18.9 |
| 11.5 | 0.18 | 0.26 | 0.33 | 0.00 | 0.03 | -0.02 | 2.51 | 2.43 | 2.39 | -0.07 | 0.09 | 0.06 | 1.165 | 1.048 | 122.18 | 19.4 |
| 11.6 | 0.12 | 0.20 | 0.20 | 0.05 | -0.01 | -0.03 | 2.38 | 2.35 | 2.36 | -0.02 | 0.07 | 0.02 | 1.127 | 1.048 | 123.24 | 19.8 |
| 11.7 | 0.14 | 0.19 | 0.14 | 0.05 | -0.01 | -0.02 | 2.31 | 2.28 | 2.25 | 0.00 | 0.05 | -0.01 | 1.104 | 1.031 | 122.31 | 19.6 |
| 11.8 | 0.09 | 0.13 | 0.13 | 0.06 | -0.02 | -0.02 | 2.29 | 2.26 | 2.17 | 0.05 | 0.04 | -0.02 | 1.087 | 1.031 | 123.28 | 19.8 |
| 11.9 | 0.03 | 0.05 | 0.12 | 0.02 | -0.02 | 0.00 | 2.20 | 2.15 | 2.11 | 0.06 | 0.01 | -0.04 | 1.053 | 1.021 | 123.19 | 19.9 |
| 12.0 | 0.03 | 0.07 | 0.11 | 0.00 | 0.02 | 0.03 | 2.10 | 2.02 | 2.06 | 0.05 | 0.01 | -0.03 | 1.031 | 0.997 | 121.31 | 19.4 |
| 12.1 | 0.05 | 0.11 | 0.11 | 0.00 | 0.02 | 0.05 | 2.04 | 1.95 | 2.03 | 0.04 | 0.04 | -0.01 | 1.024 | 0.979 | 120.04 | 19.0 |
| 12.2 | 0.04 | 0.12 | 0.06 | -0.01 | -0.01 | 0.03 | 2.00 | 1.94 | 2.00 | 0.05 | 0.06 | 0.03 | 1.013 | 0.977 | 120.78 | 19.1 |
| 12.3 | 0.01 | 0.08 | 0.02 | -0.03 | -0.04 | 0.00 | 1.95 | 1.89 | 1.92 | 0.04 | 0.04 | 0.02 | 0.989 | 0.970 | 120.90 | 19.2 |
| 12.5 | -0.05 | 0.06 | -0.04 | -0.02 | -0.02 | -0.01 | 1.80 | 1.76 | 1.72 | 0.03 | 0.01 | -0.01 | 0.935 | 0.941 | 119.18 | 19.2 |
| 13.0 | 0.13 | 0.16 | 0.19 | 0.00 | 0.00 | 0.02 | 1.28 | 1.31 | 1.31 | 0.01 | 0.00 | -0.01 | 0.858 | 0.759 | 99.96 | 14.8 |
| 13.5 | 0.55 | 0.52 | 0.51 | 0.04 | 0.01 | 0.02 | 1.12 | 1.15 | 1.12 | 0.01 | 0.00 | 0.02 | 0.942 | 0.600 | 82.07 | 8.8 |
| 14.0 | 0.93 | 0.95 | 0.90 | -0.01 | 0.00 | 0.02 | 1.21 | 1.12 | 1.11 | 0.06 | -0.01 | 0.01 | 1.096 | 0.524 | 74.30 | 6.1 |
| 14.5 | 0.98 | 1.10 | 1.08 | -0.08 | 0.02 | 0.02 | 1.76 | 1.63 | 1.55 | 0.00 | -0.01 | 0.00 | 1.227 | 0.671 | 98.56 | 9.3 |
| 15.0 | 0.59 | 0.68 | 0.75 | -0.01 | 0.01 | 0.01 | 1.62 | 1.67 | 1.69 | 0.01 | -0.02 | -0.01 | 1.110 | 0.749 | 113.88 | 11.5 |
| 15.5 | 0.65 | 0.74 | 0.69 | -0.02 | 0.04 | 0.01 | 1.40 | 1.36 | 1.56 | 0.01 | 0.00 | -0.02 | 1.070 | 0.673 | 105.71 | 9.7 |
| 16.0 | 0.80 | 1.00 | 0.68 | -0.07 | -0.01 | 0.02 | 1.43 | 1.46 | 1.43 | 0.01 | 0.06 | 0.04 | 1.115 | 0.646 | 104.73 | 8.9 |
| 16.5 | 1.01 | 1.05 | 0.95 | 0.00 | -0.04 | -0.04 | 1.46 | 1.58 | 1.34 | -0.07 | 0.07 | 0.05 | 1.177 | 0.620 | 103.69 | 8.1 |
| 17.0 | 1.16 | 1.24 | 1.26 | 0.02 | -0.11 | -0.04 | 1.82 | 1.83 | 1.83 | 0.11 | -0.01 | 0.02 | 1.307 | 0.698 | 120.30 | 10.0 |
| 17.5 | 1.03 | 1.09 | 0.97 | -0.13 | -0.06 | 0.02 | 2.41 | 2.54 | 2.33 | -0.04 | -0.02 | 0.00 | 1.355 | 0.896 | 158.94 | 14.7 |
| 18.0 | 0.42 | 0.34 | 0.38 | -0.04 | -0.01 | -0.01 | 2.71 | 2.88 | 2.66 | -0.08 | -0.01 | 0.04 | 1.256 | 1.094 | 199.68 | 20.1 |

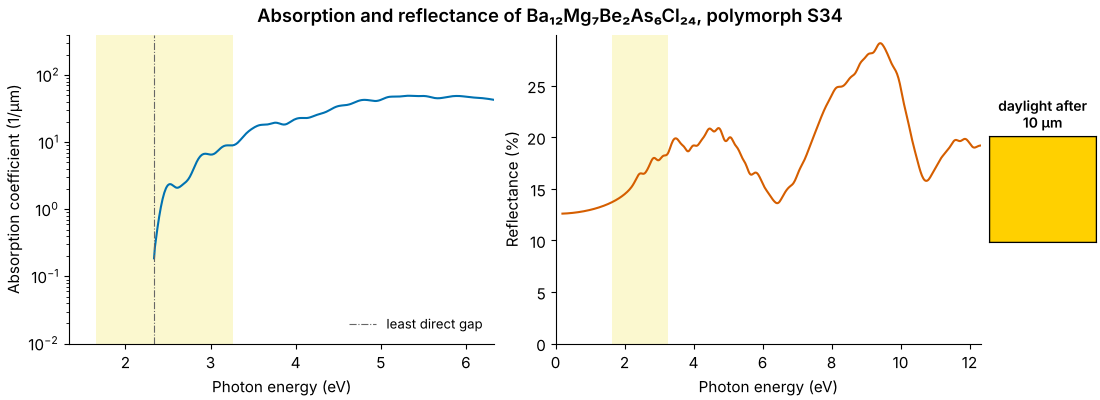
The absorption coefficient of the mean permittivity (left), and the reflectance face on as a mean over polarisations, smoothed by 0.05 eV (middle), moved up by 0.29 eV to HSE06's gap. Yellow marks the visible range. The square is the colour of daylight after 10 µm of the crystal, with no loss to reflection.

Daylight that has passed 10 µm of the crystal has the CIELAB coordinates L* 88, a* 13, b* 145, which is yellow. With no shift it has L* 42, a* 85, b* 72, which is red. Daylight and the eye are the CIE's standards, D65 and the observer of 1931.

These are the most prominent peaks of the mean ε₂ between bands below 12 eV, after smoothing by 0.1 eV. The shares are those of the transitions within 0.25 eV of each, by the shells on which they start and end.

| Energy (eV) | ε₂ | Largest shares |
| --- | --- | --- |
| 5.12 | 3.83 | As p → Ba d 40% |
| 8.16 | 5.14 | Cl p → Ba d 43% |

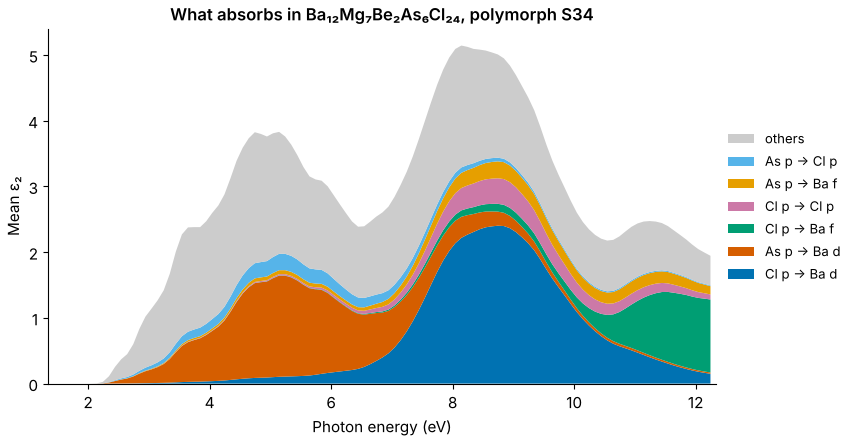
The mean ε₂, moved up by 0.29 eV to HSE06's gap, smoothed by 0.1 eV and split by the shells on which its transitions start and end. The shares are those at the coarser mesh's points, by the states' weights in the atoms' spheres.

#### Energy loss and films

A fast electron loses energy in proportion to −Im(1/ε), which peaks at a plasmon, where ε₁ passes through zero. A peak at which ε₁ stays far from zero comes from transitions between bands, and the main plasmon can lie above the range shown. Local fields, which are left out, move such peaks, and transitions above 30 eV count here only by their static part.

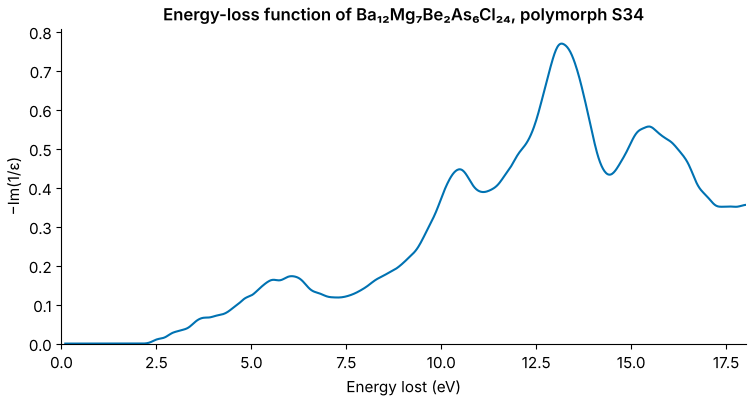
The loss function of the mean permittivity, as fast electrons would see it at small angles, moved up by 0.29 eV to HSE06's gap, smoothed by 0.1 eV.

| Peak (eV) | −Im(1/ε) | ε₁ there | ε₂ there |
| --- | --- | --- | --- |
| 13.16 | 0.77 | 0.30 | 1.22 |
| 15.46 | 0.56 | 0.68 | 1.46 |

A free-standing film of thickness d passes the share |(1 − r²) e^(iδ) / (1 − r² e^(2iδ))|² of the light, with r = (√ε − 1)/(√ε + 1) and δ = 2π √ε d/λ. The table gives it in %, for the mean permittivity.

| Wavelength (nm) | 50 nm | 200 nm | 1000 nm |
| --- | --- | --- | --- |
| 193 | 11.3 | 0.0 | 0.0 |
| 248 | 9.1 | 0.0 | 0.0 |
| 355 | 29.9 | 2.7 | 0.0 |
| 405 | 40.3 | 15.5 | 0.1 |
| 486 | 47.6 | 54.3 | 6.9 |
| 589 | 58.5 | 55.3 | 60.0 |
| 656 | 63.0 | 62.2 | 70.5 |
| 1064 | 80.6 | 81.0 | 99.9 |
| 1550 | 89.6 | 60.2 | 72.4 |
| 2500 | 95.7 | 66.5 | 68.2 |

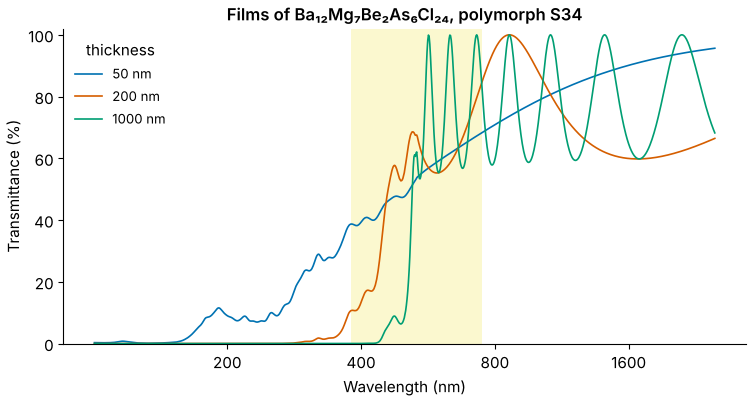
The transmittance of free-standing films of fine grains, with their interference fringes, moved up by 0.29 eV to HSE06's gap. Yellow marks the visible range.

#### Refractive index

Under the gap the principal indices are the roots of the tensor's eigenvalues, and the birefringence is the greatest less the least. The lattice's part, which lowers the index in the infrared, is left out.

| Wavelength (nm) | Least | Middle | Greatest | Mean | Birefringence |
| --- | --- | --- | --- | --- | --- |
| 589 | 2.196 | 2.253 | 2.301 | 2.250 | 0.105 |
| 656 | 2.166 | 2.210 | 2.253 | 2.209 | 0.087 |
| 1064 | 2.106 | 2.132 | 2.167 | 2.135 | 0.061 |
| 1550 | 2.089 | 2.111 | 2.145 | 2.115 | 0.056 |
| 2500 | 2.081 | 2.101 | 2.134 | 2.105 | 0.053 |
| 5000 | 2.077 | 2.097 | 2.129 | 2.101 | 0.052 |

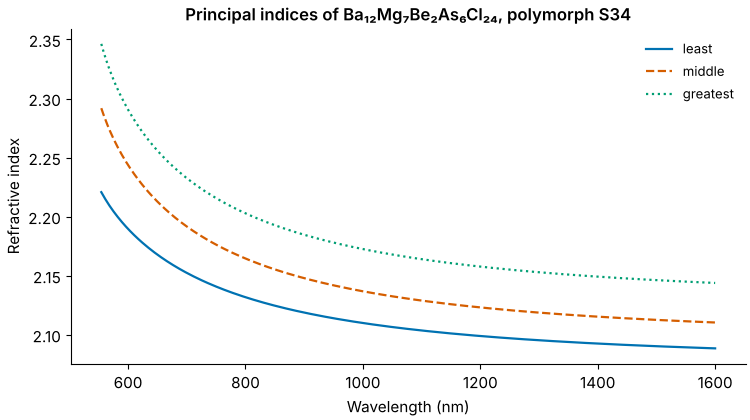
The three principal refractive indices where the crystal doesn't absorb by direct transitions, moved up by 0.29 eV to HSE06's gap. The lattice's part is left out.

Up to 1.75 eV the mean permittivity fits Sellmeier's form n² = 2.9324 + 1.4755 λ²/(λ² − 0.10411), with λ in µm, and misses by 2.2e-04 as a root mean square. From it come the group index, n − λ dn/dλ, and the dispersion of the group velocity, λ³/(2πc²) d²n/dλ². The lattice's part, which turns the dispersion negative in the infrared, is left out.

| Wavelength (nm) | Index | Group index | Dispersion (fs²/mm) |
| --- | --- | --- | --- |
| 1064 | 2.135 | 2.212 | 489 |
| 1550 | 2.115 | 2.148 | 287 |
| 2500 | 2.105 | 2.118 | 164 |

#### Excitons

The gap is indirect, so this is the exciton between the two band edges, and not the one that light makes directly. The band structure's run gave the edges' curvatures along x, y and z, as inverse masses in units of the free electron's: 0.352, 0.346, 0.005 for holes and 2.005, 2.257, 0.189 for electrons. Their means are 0.234 and 1.484, so the reduced mass is μ = 1/(0.234 + 1.484) = 0.582. With the electronic permittivity ε = 4.41, the hydrogen model binds an exciton by 13.606 eV × μ/ε² = 408 meV, at a radius of 0.529 Å × ε/μ = 4.0 Å. That radius is under 8 Å, the least at which the model is trusted here, so the number only says that the exciton is tightly bound.

#### As a solar absorber

A film of thickness d with a mirror behind it absorbs the share 1 − exp(−2αd) of each energy in the standard spectrum AM1.5G (ASTM G173, 1000 W/m²), which gives its short-circuit current J. Its dark current is taken as the emission of a perfect absorber with its gap of 2.0480 eV, without spin–orbit coupling, at 300 K: J₀ = 2πq (kT)³ (x² + 2x + 2) exp(−x)/(h³c²) = 6.93e-29 mA/cm², with q the electron's charge and x the gap over kT. So a weak edge lowers the current, and isn't allowed to raise the open-circuit voltage, V = kT ln(J/J₀ + 1)/q. The efficiency is the greatest power on the diode's curve, J × V × the fill factor, over the sunlight's. All the sunlight above the gap would give 13.5 mA/cm² and 21.8%, which is Shockley and Queisser's limit. Defects, reflection and transport are left out.

| Thickness (nm) | J (mA/cm²) | Share of the light above the gap (%) | V (V) | Fill factor | Efficiency (%) |
| --- | --- | --- | --- | --- | --- |
| 50 | 2.66 | 20 | 1.702 | 0.922 | 4.2 |
| 100 | 4.09 | 30 | 1.713 | 0.923 | 6.5 |
| 200 | 5.61 | 41 | 1.721 | 0.923 | 8.9 |
| 500 | 7.25 | 54 | 1.727 | 0.923 | 11.6 |
| 1000 | 7.92 | 58 | 1.730 | 0.923 | 12.6 |
| 2000 | 8.22 | 61 | 1.731 | 0.923 | 13.1 |
| 5000 | 8.37 | 62 | 1.731 | 0.923 | 13.4 |

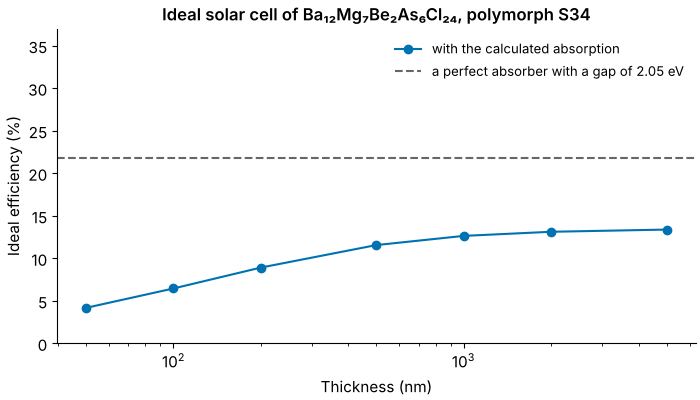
An ideal solar cell's efficiency against the film's thickness, with two passes of the light and a perfect absorber's dark current.

#### Error bars

Each value was found again from the coarser mesh's spectrum, and with the gap raised by its own error bar. Its error bar is the root of the sum of the two changes' squares. That covers the sampling of the Brillouin zone alone. The last column has each value with r²SCAN+rVV10's own gap, and so shows how much it hangs on the functional. Neither covers excitons, local fields or the lattice's motion.

|  | Finer mesh | Coarser mesh | Gap raised by its error bar | ± | With no shift |
| --- | --- | --- | --- | --- | --- |
| Mean electronic permittivity after the shift | 4.408 | 4.389 | 4.387 | 0.028 | 4.571 |
| Least principal permittivity | 4.309 | 4.301 | 4.290 | 0.021 | 4.458 |
| Greatest principal permittivity | 4.525 | 4.481 | 4.503 | 0.049 | 4.701 |
| Mean index at 589 nm | 2.2498 | 2.2409 | 2.2387 | 0.0142 | – |
| Birefringence at 589 nm without local fields | 0.1051 | 0.0851 | 0.1007 | 0.0205 | – |
| Energy at which absorption first reaches 1 per µm (eV) | 2.411 | 2.494 | 2.450 | 0.092 | 2.127 |
| Absorption 0.5 eV above the least direct gap (1/µm) | 5.06 | 4.60 | 5.13 | 0.46 | 4.51 |
| Absorption 1 eV above the least direct gap (1/µm) | 10.32 | 10.09 | 10.45 | 0.26 | 9.35 |
| Ideal solar efficiency of a 500 nm film (%) | 11.56 | 10.97 | 11.01 | 0.81 | 15.54 |
| Ideal solar efficiency of a 2 µm film (%) | 13.12 | 12.98 | 12.50 | 0.63 | 17.62 |
| Solar limit of a perfect absorber with the same gap (%) | 21.79 | 21.79 | 20.95 | 0.85 | 28.05 |
| Reflectance at 589 nm (%) | 14.79 | 14.66 | 14.63 | 0.21 | 16.65 |

The error bar of HSE06's gaps is the 0.0396 eV between its two meshes, and covers the mesh alone.

#### Limits

The least gap is 0.29 eV under the least direct one, and absorption between the two, which needs a phonon, is left out.

The shift rests on HSE06. Another hybrid can give another gap, which the error bars don't cover.

The exciton's radius is too small for the hydrogen model, so its binding is only a rough size.

Local fields differ between the axes, so they can change the birefringence by far more than its error bar here. A self-consistent response to a field includes them, and this spectrum doesn't.

Gaussians at a few k-points give the absorption just above the edge as separate bumps, and what they spill under the least direct gap is cut from ε₂ but kept in ε₁. So the onset and any thin film's efficiency are rough.



## Carrier masses of Ba12Mg7Be2As6Cl24 (S34)

The bands are VASP's, in r²SCAN, with a Hubbard U where the polymorph has one.

The values are those of state S34, which stands for the polymorph.

### The bands

The cell, in Å, is the one relaxed in r²SCAN+rVV10, with 51 atoms. Tensors below are in its Cartesian frame, directions in square brackets are the nearest short multiples of its vectors, within 8°, and k-points are fractions of its reciprocal vectors.

```
    9.0002    -0.0150    -0.0014
    4.4092     8.0237     0.0002
    1.0060     0.6797    18.8150
```

The density was found in r²SCAN without spin–orbit coupling, in VASP, with plane waves to 500 eV on a 4×3×2 mesh. rVV10, which serves the forces, is left out.

VASP printed these iterations, with the energy, its change and the residuals:

```
       N       E                     dE             d eps       ncg     rms          rms(c)
DAV:   1    -0.715566000325E+03   -0.71557E+03   -0.12829E+01  7856   0.100E+01    0.412E+00
DAV:   2    -0.715575620541E+03   -0.96202E-02   -0.78434E-01 11152   0.390E+00    0.294E+00
DAV:   3    -0.715545373574E+03    0.30247E-01   -0.22651E-01 10152   0.124E+00    0.499E-01
DAV:   4    -0.715547068780E+03   -0.16952E-02   -0.40389E-02  9528   0.652E-01    0.324E-01
DAV:   5    -0.715547064473E+03    0.43066E-05   -0.37384E-03 11024   0.216E-01    0.196E-01
DAV:   6    -0.715547040899E+03    0.23575E-04   -0.91464E-04  8744   0.819E-02    0.573E-02
DAV:   7    -0.715547086408E+03   -0.45510E-04   -0.14228E-04  5600   0.485E-02    0.271E-02
DAV:   8    -0.715547090249E+03   -0.38409E-05   -0.44673E-05  5232   0.486E-02
   1 F= -.71554709E+03 E0= -.71554709E+03  d E =-.248305E-26
```

Transport needs the bands' slopes within a few kT of each edge, which a uniform mesh smooths over where a valley is narrow. So the levels were found on a 6×6×4 mesh, and its spacing was then halved, up to three times, wherever a band bends sharply near an edge. That gave 102 distinct k-points, 76 of them on the uniform mesh. 8 valence and 7 conduction bands come within 1.2 eV of the edges, and BoltzTraP2 fitted each by a Fourier series that reaches 139 Å in real space. The density, the levels and the fit took 9928 s on 16 CPUs (AMD EPYC).

These are the levels in eV that VASP returned at those k-points, beginning with the nearest to either edge. V1 is the highest valence level and C1 the lowest conduction level.

| k | V3 | V2 | V1 | C1 | C2 | C3 |
| --- | --- | --- | --- | --- | --- | --- |
| (0.5, 0.5, 0.5) | 3.4520 | 3.5468 | 3.8763 | 6.1207 | 6.3407 | 6.3851 |
| (0, 0, 0) | 3.3537 | 3.5017 | 3.5859 | 5.6592 | 5.9817 | 6.2682 |
| (0.5, 0.5, 0) | 3.4519 | 3.5468 | 3.8762 | 6.1218 | 6.3322 | 6.3955 |
| (0.5, 0.5, 0.25) | 3.4519 | 3.5468 | 3.8762 | 6.1213 | 6.3360 | 6.3908 |
| (0, 0, 0.125) | 3.3532 | 3.5017 | 3.5856 | 5.6604 | 5.9850 | 6.2701 |
| (0, 0, 0.25) | 3.3522 | 3.5017 | 3.5850 | 5.6633 | 5.9936 | 6.2742 |
| (0, 0, 0.375) | 3.3512 | 3.5017 | 3.5844 | 5.6662 | 6.0030 | 6.2779 |
| (0, 0, 0.5) | 3.3508 | 3.5017 | 3.5841 | 5.6674 | 6.0073 | 6.2792 |
| (0.333, −0.333, 0) | 3.4435 | 3.6034 | 3.8629 | 6.2456 | 6.4592 | 6.6648 |
| (0.333, −0.333, 0.25) | 3.4436 | 3.6032 | 3.8629 | 6.2439 | 6.4601 | 6.6679 |
| (0.333, −0.333, 0.5) | 3.4436 | 3.6029 | 3.8629 | 6.2422 | 6.4632 | 6.6668 |
| (0.333, −0.333, −0.25) | 3.4434 | 3.6031 | 3.8628 | 6.2438 | 6.4623 | 6.6637 |
| (0.5, 0.333, 0) | 3.4493 | 3.5627 | 3.8609 | 6.1511 | 6.3570 | 6.4928 |
| (0.5, 0.333, 0.5) | 3.4493 | 3.5628 | 3.8609 | 6.1470 | 6.3659 | 6.4887 |
| (0.5, 0.333, −0.25) | 3.4494 | 3.5627 | 3.8609 | 6.1507 | 6.3607 | 6.4863 |
| (0.5, 0.333, 0.25) | 3.4493 | 3.5627 | 3.8608 | 6.1474 | 6.3619 | 6.4958 |
| (0.333, 0.5, 0) | 3.4336 | 3.5729 | 3.8525 | 6.1603 | 6.3708 | 6.5167 |
| (0.333, 0.5, 0.25) | 3.4335 | 3.5730 | 3.8525 | 6.1574 | 6.3746 | 6.5182 |
| (0.333, 0.5, 0.5) | 3.4335 | 3.5729 | 3.8525 | 6.1578 | 6.3816 | 6.5106 |
| (0.333, 0.5, −0.25) | 3.4336 | 3.5728 | 3.8525 | 6.1607 | 6.3776 | 6.5095 |
| (0.083, 0, 0) | 3.3815 | 3.5105 | 3.5917 | 5.6920 | 5.9984 | 6.3045 |
| (0.083, 0, 0.125) | 3.3811 | 3.5104 | 3.5920 | 5.6926 | 6.0019 | 6.3100 |
| (0.083, 0, −0.125) | 3.3816 | 3.5105 | 3.5910 | 5.6935 | 6.0014 | 6.3028 |
| (0.167, −0.333, 0.25) | 3.4613 | 3.5862 | 3.8410 | 6.2515 | 6.2963 | 6.5273 |
| (0.167, −0.333, 0.5) | 3.4613 | 3.5862 | 3.8410 | 6.2533 | 6.2956 | 6.5282 |
| (0.083, 0.083, 0) | 3.3786 | 3.5228 | 3.5910 | 5.6945 | 6.0127 | 6.2864 |
| (0.167, −0.333, 0) | 3.4613 | 3.5865 | 3.8409 | 6.2509 | 6.2969 | 6.5255 |
| (0.167, −0.333, −0.25) | 3.4613 | 3.5865 | 3.8409 | 6.2527 | 6.2962 | 6.5264 |
| (0.083, 0, 0.25) | 3.3807 | 3.5103 | 3.5916 | 5.6949 | 6.0102 | 6.3091 |
| (0.083, 0.083, 0.125) | 3.3784 | 3.5226 | 3.5910 | 5.6950 | 6.0152 | 6.2826 |
| (0, 0.083, 0) | 3.3737 | 3.5211 | 3.5887 | 5.6952 | 6.0028 | 6.2873 |
| (0, 0.083, 0.125) | 3.3737 | 3.5211 | 3.5882 | 5.6961 | 6.0055 | 6.2858 |
| (0.083, 0, −0.25) | 3.3813 | 3.5105 | 3.5902 | 5.6963 | 6.0094 | 6.3039 |
| (0, 0.083, −0.125) | 3.3733 | 3.5210 | 3.5887 | 5.6965 | 6.0068 | 6.2910 |
| (0.083, 0.083, −0.125) | 3.3783 | 3.5229 | 3.5905 | 5.6965 | 6.0159 | 6.2875 |
| (0.083, 0, 0.375) | 3.3804 | 3.5103 | 3.5909 | 5.6976 | 6.0192 | 6.3049 |
| (0.083, 0.083, 0.25) | 3.3778 | 3.5226 | 3.5905 | 5.6977 | 6.0224 | 6.2781 |
| (0.083, 0, −0.375) | 3.3808 | 3.5104 | 3.5899 | 5.6986 | 6.0185 | 6.3053 |
| (0, 0.083, 0.25) | 3.3733 | 3.5210 | 3.5874 | 5.6987 | 6.0137 | 6.2871 |
| (0.083, 0, 0.5) | 3.3805 | 3.5103 | 3.5901 | 5.6992 | 6.0229 | 6.3050 |
| (0, 0.083, −0.25) | 3.3728 | 3.5210 | 3.5882 | 5.6993 | 6.0157 | 6.2954 |
| (0.083, 0.083, −0.25) | 3.3777 | 3.5230 | 3.5898 | 5.6998 | 6.0234 | 6.2866 |
| (0.083, 0.083, 0.375) | 3.3772 | 3.5227 | 3.5898 | 5.7009 | 6.0307 | 6.2763 |
| (0.167, 0.5, 0.25) | 3.4556 | 3.5910 | 3.8343 | 6.2094 | 6.4185 | 6.4894 |
| (0.167, 0.5, 0) | 3.4557 | 3.5911 | 3.8342 | 6.2112 | 6.4179 | 6.4826 |
| (0.167, 0.5, 0.5) | 3.4556 | 3.5910 | 3.8342 | 6.2097 | 6.4174 | 6.4959 |
| (0.167, 0.5, −0.25) | 3.4557 | 3.5911 | 3.8341 | 6.2114 | 6.4167 | 6.4890 |
| (0, 0.083, 0.375) | 3.3728 | 3.5210 | 3.5869 | 5.7014 | 6.0234 | 6.2908 |
| (0, 0.083, −0.375) | 3.3724 | 3.5209 | 3.5875 | 5.7018 | 6.0249 | 6.2980 |
| (0, 0.5, 0) | 3.4748 | 3.6104 | 3.8335 | 6.1472 | 6.4079 | 6.5086 |
| (0, 0.5, 0.25) | 3.4748 | 3.6104 | 3.8335 | 6.1471 | 6.4081 | 6.5099 |
| (0, 0.5, 0.5) | 3.4747 | 3.6105 | 3.8334 | 6.1470 | 6.4083 | 6.5111 |
| (0.083, 0.083, −0.375) | 3.3771 | 3.5230 | 3.5893 | 5.7024 | 6.0314 | 6.2835 |
| (0, 0.083, 0.5) | 3.3724 | 3.5209 | 3.5869 | 5.7027 | 6.0284 | 6.2958 |
| (0.083, 0.083, 0.5) | 3.3769 | 3.5229 | 3.5893 | 5.7029 | 6.0347 | 6.2789 |
| (0.333, −0.167, 0.5) | 3.4287 | 3.6202 | 3.8290 | 6.0680 | 6.4128 | 6.6523 |
| (0.333, −0.167, −0.25) | 3.4286 | 3.6203 | 3.8290 | 6.0687 | 6.4118 | 6.6502 |
| (0.333, −0.167, 0) | 3.4285 | 3.6206 | 3.8289 | 6.0687 | 6.4104 | 6.6494 |
| (0.333, −0.167, 0.25) | 3.4285 | 3.6205 | 3.8289 | 6.0679 | 6.4114 | 6.6515 |
| (0.5, 0.167, 0) | 3.4358 | 3.6303 | 3.8203 | 6.0713 | 6.3964 | 6.6711 |
| (0.5, 0.167, 0.25) | 3.4358 | 3.6301 | 3.8203 | 6.0694 | 6.3973 | 6.6797 |
| (0.5, 0.167, 0.5) | 3.4359 | 3.6302 | 3.8203 | 6.0690 | 6.3966 | 6.6779 |
| (0.5, 0.167, −0.25) | 3.4359 | 3.6304 | 3.8203 | 6.0709 | 6.3958 | 6.6702 |
| (0.333, 0.333, 0.5) | 3.4379 | 3.5431 | 3.8111 | 5.9994 | 6.2951 | 6.3927 |
| (0.333, 0.333, −0.25) | 3.4377 | 3.5430 | 3.8111 | 6.0023 | 6.2879 | 6.3946 |
| (0.333, 0.333, 0) | 3.4380 | 3.5432 | 3.8110 | 5.9979 | 6.2851 | 6.4052 |
| (0.333, 0.333, 0.25) | 3.4382 | 3.5433 | 3.8109 | 5.9951 | 6.2917 | 6.4039 |
| (0.5, 0, 0) | 3.4213 | 3.6752 | 3.7925 | 5.9809 | 6.4356 | 6.7572 |
| (0.5, 0, 0.25) | 3.4213 | 3.6752 | 3.7925 | 5.9802 | 6.4351 | 6.7586 |
| (0.5, 0, 0.5) | 3.4214 | 3.6752 | 3.7924 | 5.9795 | 6.4346 | 6.7598 |
| (0, 0.333, 0) | 3.4428 | 3.5961 | 3.7764 | 6.0591 | 6.2201 | 6.4330 |
| (0, 0.333, 0.25) | 3.4428 | 3.5961 | 3.7763 | 6.0583 | 6.2287 | 6.4323 |
| (0, 0.333, −0.25) | 3.4429 | 3.5961 | 3.7763 | 6.0597 | 6.2265 | 6.4352 |
| (0, 0.333, 0.5) | 3.4429 | 3.5961 | 3.7762 | 6.0589 | 6.2355 | 6.4345 |
| (0.333, 0.167, 0) | 3.4416 | 3.5367 | 3.7679 | 5.9586 | 6.1973 | 6.4238 |
| (0.333, 0.167, 0.25) | 3.4415 | 3.5370 | 3.7679 | 5.9566 | 6.2010 | 6.4252 |
| (0.333, 0.167, 0.5) | 3.4417 | 3.5366 | 3.7679 | 5.9604 | 6.2039 | 6.4182 |
| (0.333, 0.167, −0.25) | 3.4418 | 3.5364 | 3.7679 | 5.9625 | 6.2001 | 6.4170 |
| (0.333, 0, 0.5) | 3.4151 | 3.6109 | 3.7664 | 5.9351 | 6.2784 | 6.5680 |
| (0.333, 0, 0) | 3.4149 | 3.6110 | 3.7663 | 5.9354 | 6.2691 | 6.5728 |
| (0.333, 0, 0.25) | 3.4149 | 3.6109 | 3.7663 | 5.9343 | 6.2731 | 6.5685 |
| (0.333, 0, −0.25) | 3.4151 | 3.6110 | 3.7663 | 5.9363 | 6.2743 | 6.5723 |
| (0.167, 0, 0) | 3.4032 | 3.5260 | 3.6426 | 5.7760 | 6.0465 | 6.3912 |
| (0.167, 0, 0.25) | 3.4032 | 3.5260 | 3.6427 | 5.7771 | 6.0568 | 6.3696 |
| (0.167, −0.167, 0.25) | 3.4144 | 3.5625 | 3.7564 | 5.9727 | 6.1645 | 6.4468 |
| (0.167, −0.167, 0) | 3.4143 | 3.5626 | 3.7563 | 5.9725 | 6.1574 | 6.4504 |
| (0.167, −0.167, 0.5) | 3.4146 | 3.5626 | 3.7563 | 5.9738 | 6.1723 | 6.4502 |
| (0.167, −0.167, −0.25) | 3.4145 | 3.5626 | 3.7562 | 5.9736 | 6.1647 | 6.4542 |
| (0.167, 0, −0.25) | 3.4036 | 3.5259 | 3.6416 | 5.7795 | 6.0565 | 6.3873 |
| (0.167, 0, 0.5) | 3.4036 | 3.5259 | 3.6417 | 5.7805 | 6.0680 | 6.3681 |
| (0.167, 0.167, 0) | 3.4044 | 3.5414 | 3.6458 | 5.7835 | 6.1000 | 6.2929 |
| (0.167, 0.167, 0.25) | 3.4042 | 3.5415 | 3.6455 | 5.7855 | 6.1055 | 6.2871 |
| (0.167, 0.167, −0.25) | 3.4037 | 3.5411 | 3.6454 | 5.7902 | 6.1069 | 6.2899 |
| (0.167, 0.167, 0.5) | 3.4036 | 3.5412 | 3.6451 | 5.7921 | 6.1132 | 6.2835 |
| (0.167, 0.333, 0) | 3.4156 | 3.5779 | 3.7424 | 5.9726 | 6.2737 | 6.3608 |
| (0.167, 0.333, −0.25) | 3.4158 | 3.5775 | 3.7424 | 5.9777 | 6.2785 | 6.3637 |
| (0.167, 0.333, 0.25) | 3.4157 | 3.5779 | 3.7422 | 5.9723 | 6.2802 | 6.3644 |
| (0.167, 0.333, 0.5) | 3.4159 | 3.5775 | 3.7422 | 5.9772 | 6.2854 | 6.3682 |
| (0, 0.167, 0) | 3.3972 | 3.5630 | 3.6235 | 5.7936 | 6.0586 | 6.3110 |
| (0, 0.167, 0.25) | 3.3975 | 3.5632 | 3.6224 | 5.7960 | 6.0690 | 6.3122 |
| (0, 0.167, −0.25) | 3.3973 | 3.5630 | 3.6230 | 5.7971 | 6.0715 | 6.3119 |
| (0, 0.167, 0.5) | 3.3976 | 3.5631 | 3.6219 | 5.7994 | 6.0838 | 6.3138 |

BoltzTraP2 returned 3.8762 eV for the valence band's top and 5.6592 eV for the conduction band's bottom. Their difference is a gap of 1.783 eV, against 1.768 eV in the run that relaxed the cell, which had rVV10 and other settings. A semilocal gap is too narrow, and a hybrid functional widens it by mixing in exact exchange. In separate runs in our DFT code, the dielectric-dependent hybrid of r²SCAN made this state's gap 1.221 eV wider than r²SCAN did, so for transport the two sides were moved that much further apart. That matters only for carriers that heat excites across it, and leaves the masses as they are.

A series can swing between its points, so 40 further k-points beside the edges were calculated and kept out of the fit:

| k | V1 calculated | V1 fitted | C1 calculated | C1 fitted |
| --- | --- | --- | --- | --- |
| (0.005, −0.012, −0.011) | 3.5859 | 3.5858 | 5.6603 | 5.6603 |
| (−0.026, −0.009, 0.028) | 3.5859 | 3.5856 | 5.6619 | 5.6619 |
| (−0.016, 0.032, −0.071) | 3.5863 | 3.5857 | 5.6687 | 5.6687 |
| (−0.068, 0.059, 0.057) | 3.5964 | 3.5993 | 5.7173 | 5.7173 |
| (0.005, −0.012, 0.239) | 3.5852 | 3.5851 | 5.6641 | 5.6641 |
| (−0.026, −0.009, 0.278) | 3.5846 | 3.5843 | 5.6669 | 5.6669 |
| (−0.016, 0.032, 0.179) | 3.5854 | 3.5849 | 5.6706 | 5.6706 |
| (−0.068, 0.059, 0.307) | 3.5948 | 3.5979 | 5.7215 | 5.7215 |
| (0.005, −0.012, 0.489) | 3.5841 | 3.5840 | 5.6684 | 5.6685 |
| (−0.026, −0.009, −0.472) | 3.5842 | 3.5839 | 5.6698 | 5.6699 |
| (−0.016, 0.032, 0.429) | 3.5844 | 3.5839 | 5.6758 | 5.6758 |
| (−0.068, 0.059, −0.443) | 3.5953 | 3.5983 | 5.7229 | 5.7229 |
| (0.171, −0.012, −0.011) | 3.6511 | 3.6514 | 5.7891 | 5.7885 |
| (0.14, −0.009, 0.028) | 3.6239 | 3.6248 | 5.7510 | 5.7512 |
| (0.15, 0.032, −0.071) | 3.6230 | 3.6210 | 5.7445 | 5.7454 |
| (0.099, 0.059, 0.057) | 3.5947 | 3.5932 | 5.6953 | 5.6955 |
| (0.171, −0.012, 0.239) | 3.6512 | 3.6516 | 5.7898 | 5.7892 |
| (0.14, −0.009, 0.278) | 3.6238 | 3.6247 | 5.7532 | 5.7534 |
| (0.15, 0.032, 0.179) | 3.6236 | 3.6215 | 5.7442 | 5.7451 |
| (0.099, 0.059, 0.307) | 3.5940 | 3.5925 | 5.6998 | 5.7000 |
| (0.338, −0.345, −0.011) | 3.8638 | 3.8638 | 6.2482 | 6.2462 |
| (0.307, −0.342, 0.028) | 3.8623 | 3.8622 | 6.2569 | 6.2598 |
| (0.317, −0.302, −0.071) | 3.8592 | 3.8594 | 6.2291 | 6.2358 |
| (0.265, −0.274, 0.057) | 3.8501 | 3.8506 | 6.2036 | 6.2206 |
| (0.338, −0.345, 0.239) | 3.8639 | 3.8638 | 6.2466 | 6.2445 |
| (0.307, −0.342, 0.278) | 3.8623 | 3.8622 | 6.2551 | 6.2581 |
| (0.317, −0.302, 0.179) | 3.8592 | 3.8594 | 6.2284 | 6.2352 |
| (0.265, −0.274, 0.307) | 3.8501 | 3.8507 | 6.2029 | 6.2205 |
| (−0.495, 0.488, −0.011) | 3.8761 | 3.8761 | 6.1227 | 6.1226 |
| (0.474, 0.491, 0.028) | 3.8752 | 3.8752 | 6.1207 | 6.1209 |
| (0.484, −0.468, −0.071) | 3.8757 | 3.8756 | 6.1289 | 6.1286 |
| (0.432, −0.441, 0.057) | 3.8724 | 3.8720 | 6.1675 | 6.1639 |
| (−0.495, 0.488, 0.239) | 3.8762 | 3.8761 | 6.1221 | 6.1221 |
| (0.474, 0.491, 0.278) | 3.8752 | 3.8752 | 6.1197 | 6.1199 |
| (0.484, −0.468, 0.179) | 3.8757 | 3.8756 | 6.1289 | 6.1285 |
| (0.432, −0.441, 0.307) | 3.8725 | 3.8720 | 6.1658 | 6.1617 |
| (−0.495, 0.488, 0.489) | 3.8762 | 3.8762 | 6.1215 | 6.1215 |
| (0.474, 0.491, −0.472) | 3.8753 | 3.8753 | 6.1197 | 6.1199 |
| (0.484, −0.468, 0.429) | 3.8758 | 3.8757 | 6.1279 | 6.1273 |
| (0.432, −0.441, −0.443) | 3.8724 | 3.8720 | 6.1651 | 6.1609 |

Over all the bands, weighted by how near each level is to its edge, the root mean square miss is 0.6 meV. The series doesn't overshoot the calculated edges.

### Valleys and band edges

A valley is a minimum of a band's distance from the gap. Minima with a barrier of under 15 meV between them count as one valley, which is placed at a point of symmetry if it holds one, and its depth is that of its lowest point. These lie within 0.3 eV of their edge. Copies are those that symmetry makes, less any that are joined in that way, and more copies or bands hold more carriers at the same energy.

| Carriers | k | Depth (eV) | Copies | Bands |
| --- | --- | --- | --- | --- |
| holes | (0.5, 0.5, 0.5) | 0.000 | 1 | 1 |
| holes | (0.5, 0, 0) | 0.201 | 1 | 1 |
| holes | (0, 0.5, 0.5) | 0.266 | 1 | 1 |
| electrons | (0, 0, 0) | 0.000 | 1 | 1 |

The highest valence band is 0.29 eV wide among the calculated points, and the lowest conduction band 0.59 eV.

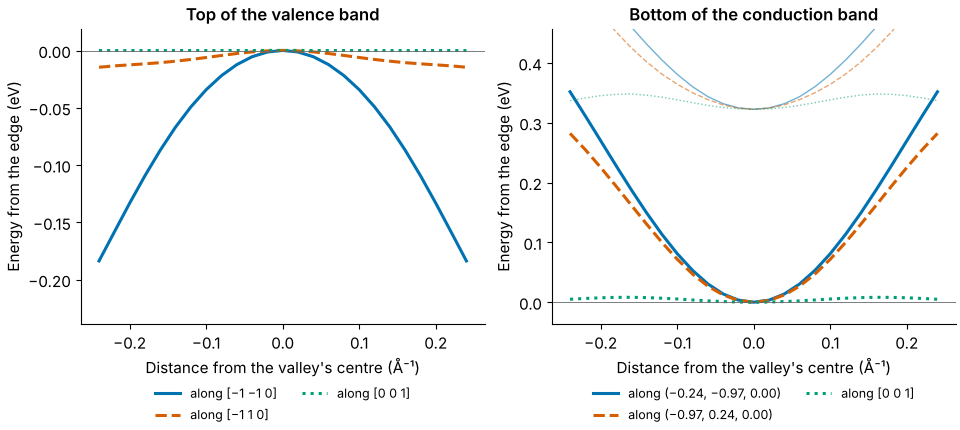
The interpolated bands of Ba12Mg7Be2As6Cl24 (S34) near each edge, in r²SCAN, along the three principal axes of that side's conductivity. Thick lines are the band at the edge, and thin ones any of the next three that come into view. The two panels have their own scales.

The band at the holes' edge, in eV from that edge, through k = (0.5, 0.5, 0.5):

| Distance (Å⁻¹) | Along [−1 −1 0] | Along [−1 1 0] | Along [0 0 1] |
| --- | --- | --- | --- |
| −0.24 | −0.1837 | −0.0146 | 0.0000 |
| −0.22 | −0.1584 | −0.0134 | 0.0000 |
| −0.20 | −0.1333 | −0.0125 | 0.0000 |
| −0.18 | −0.1093 | −0.0116 | 0.0000 |
| −0.16 | −0.0870 | −0.0106 | 0.0000 |
| −0.14 | −0.0668 | −0.0093 | 0.0000 |
| −0.12 | −0.0492 | −0.0078 | 0.0000 |
| −0.10 | −0.0342 | −0.0061 | 0.0000 |
| −0.08 | −0.0219 | −0.0043 | 0.0000 |
| −0.06 | −0.0123 | −0.0026 | 0.0000 |
| −0.04 | −0.0054 | −0.0012 | 0.0000 |
| −0.02 | −0.0013 | −0.0003 | 0.0001 |
| 0.00 | 0.0001 | 0.0001 | 0.0001 |
| 0.02 | −0.0013 | −0.0003 | 0.0001 |
| 0.04 | −0.0054 | −0.0012 | 0.0000 |
| 0.06 | −0.0123 | −0.0026 | 0.0000 |
| 0.08 | −0.0219 | −0.0043 | 0.0000 |
| 0.10 | −0.0342 | −0.0061 | 0.0000 |
| 0.12 | −0.0492 | −0.0078 | 0.0000 |
| 0.14 | −0.0668 | −0.0093 | 0.0000 |
| 0.16 | −0.0870 | −0.0106 | 0.0000 |
| 0.18 | −0.1093 | −0.0116 | 0.0000 |
| 0.20 | −0.1333 | −0.0125 | 0.0000 |
| 0.22 | −0.1584 | −0.0134 | 0.0000 |
| 0.24 | −0.1837 | −0.0146 | 0.0000 |

Its rise is its mean move away from the gap at ±0.04 Å⁻¹, and a parabola has m/mₑ = 3.81 eV Å² × k² over that rise. These masses are the fitted series' at this one point, and the next section's average over all the warm carriers.

| Along | Rise (meV) | Mass (mₑ) |
| --- | --- | --- |
| [−1 −1 0] | 5.50 | 1.1 |
| [−1 1 0] | 1.30 | 4.7 |
| [0 0 1] | 0.10 | flat |

The band at the electrons' edge, in eV from that edge, through k = (0, 0, 0):

| Distance (Å⁻¹) | Along (−0.24, −0.97, 0.00) | Along (−0.97, 0.24, 0.00) | Along [0 0 1] |
| --- | --- | --- | --- |
| −0.24 | 0.3518 | 0.2822 | 0.0049 |
| −0.22 | 0.3113 | 0.2549 | 0.0063 |
| −0.20 | 0.2700 | 0.2253 | 0.0074 |
| −0.18 | 0.2285 | 0.1942 | 0.0081 |
| −0.16 | 0.1880 | 0.1623 | 0.0082 |
| −0.14 | 0.1494 | 0.1306 | 0.0077 |
| −0.12 | 0.1135 | 0.1001 | 0.0067 |
| −0.10 | 0.0812 | 0.0719 | 0.0054 |
| −0.08 | 0.0533 | 0.0471 | 0.0038 |
| −0.06 | 0.0306 | 0.0269 | 0.0023 |
| −0.04 | 0.0138 | 0.0121 | 0.0011 |
| −0.02 | 0.0035 | 0.0030 | 0.0003 |
| 0.00 | 0.0000 | 0.0000 | 0.0000 |
| 0.02 | 0.0035 | 0.0030 | 0.0003 |
| 0.04 | 0.0138 | 0.0121 | 0.0011 |
| 0.06 | 0.0306 | 0.0269 | 0.0023 |
| 0.08 | 0.0533 | 0.0471 | 0.0038 |
| 0.10 | 0.0812 | 0.0719 | 0.0054 |
| 0.12 | 0.1135 | 0.1001 | 0.0067 |
| 0.14 | 0.1494 | 0.1306 | 0.0077 |
| 0.16 | 0.1880 | 0.1623 | 0.0082 |
| 0.18 | 0.2285 | 0.1942 | 0.0081 |
| 0.20 | 0.2700 | 0.2253 | 0.0074 |
| 0.22 | 0.3113 | 0.2549 | 0.0063 |
| 0.24 | 0.3518 | 0.2822 | 0.0049 |

Its rises and masses are found in the same way.

| Along | Rise (meV) | Mass (mₑ) |
| --- | --- | --- |
| (−0.24, −0.97, 0.00) | 13.80 | 0.44 |
| (−0.97, 0.24, 0.00) | 12.10 | 0.50 |
| [0 0 1] | 1.10 | 5.5 |

### Effective masses

The mass that counts for conduction averages over every valley and band that the carriers occupy. With one time τ between collisions, σ = ne²τ/m, so the calculated σ/τ and n give the tensor 1/m without any knowledge of τ.

For holes at 300 K, BoltzTraP2 returned these densities and conductivities, with σ/τ in 10¹⁶ S/(m s):

| Fermi level into the band (eV) | Holes per cm³ | xx | xy | xz | yy | yz | zz |
| --- | --- | --- | --- | --- | --- | --- | --- |
| −0.260 | 1.06×10¹⁶ | 0.0127 | 0.0059 | 0.0000 | 0.0097 | 0.0000 | 0.0000 |
| −0.240 | 2.30×10¹⁶ | 0.0276 | 0.0128 | 0.0000 | 0.0209 | 0.0000 | 0.0000 |
| −0.220 | 4.99×10¹⁶ | 0.0599 | 0.0277 | 0.0000 | 0.0454 | 0.0000 | 0.0000 |
| −0.200 | 1.08×10¹⁷ | 0.1297 | 0.0601 | 0.0000 | 0.0984 | 0.0000 | 0.0000 |
| −0.180 | 2.34×10¹⁷ | 0.2811 | 0.1303 | 0.0000 | 0.2131 | 0.0000 | 0.0000 |
| −0.160 | 5.07×10¹⁷ | 0.6089 | 0.2822 | −0.0001 | 0.4618 | 0.0000 | 0.0000 |
| −0.140 | 1.10×10¹⁸ | 1.3181 | 0.6108 | −0.0001 | 1.0000 | 0.0000 | 0.0000 |
| −0.120 | 2.38×10¹⁸ | 2.8483 | 1.3195 | −0.0003 | 2.1627 | 0.0000 | 0.0000 |
| −0.100 | 5.12×10¹⁸ | 6.1332 | 2.8397 | −0.0007 | 4.6651 | 0.0000 | 0.0001 |
| −0.080 | 1.10×10¹⁹ | 13.1068 | 6.0608 | −0.0014 | 10.0074 | 0.0001 | 0.0001 |
| −0.060 | 2.32×10¹⁹ | 27.5731 | 12.7150 | −0.0030 | 21.2204 | 0.0003 | 0.0002 |
| −0.040 | 4.79×10¹⁹ | 56.2278 | 25.7714 | −0.0062 | 43.9638 | 0.0006 | 0.0005 |
| −0.020 | 9.45×10¹⁹ | 108.3440 | 48.9985 | −0.0120 | 87.2266 | 0.0016 | 0.0009 |

Between those rows, the 1.0×10¹⁷ holes per cm³ of a net doping of 10¹⁷ have this σ/τ, in the same unit:

```
    0.120037     0.055636    -0.000013
    0.055636     0.091006     0.000001
   -0.000013     0.000001     0.000001
```

Dividing by ne²/mₑ = 0.2818, also in that unit, gives 1/m in 1/mₑ:

```
    0.42597     0.19744    -0.00005
    0.19744     0.32295     0.00000
   -0.00005     0.00000     0.00000
```

Its principal masses are 1.7 along [1 1 0], 5.9 along [−1 1 0] and over 30 along [0 0 1]. The conductivity mass of grains side by side is their harmonic mean, 4.01 mₑ. The Fermi level lies 0.202 eV from the edge, inside the gap, where one parabolic band of free electrons would hold 1.01×10¹⁶ per cm³. The density-of-states mass is therefore (1.00×10¹⁷/1.01×10¹⁶)^(2/3) = 4.60 mₑ.

With four different tenths of the k-points left out of the fit, though never the two at the edges, the conductivity mass is 3.998, 4.009, 4.004 and 3.988. Its largest change, 0.018 mₑ, is taken as the error from the sampling.

For electrons at 300 K, BoltzTraP2 returned these densities and conductivities, with σ/τ in 10¹⁶ S/(m s):

| Fermi level into the band (eV) | Electrons per cm³ | xx | xy | xz | yy | yz | zz |
| --- | --- | --- | --- | --- | --- | --- | --- |
| −0.200 | 1.06×10¹⁶ | 0.0540 | 0.0019 | −0.0001 | 0.0615 | 0.0000 | 0.0004 |
| −0.180 | 2.31×10¹⁶ | 0.1170 | 0.0042 | −0.0002 | 0.1332 | 0.0000 | 0.0009 |
| −0.160 | 5.00×10¹⁶ | 0.2535 | 0.0091 | −0.0003 | 0.2886 | 0.0000 | 0.0020 |
| −0.140 | 1.08×10¹⁷ | 0.5488 | 0.0197 | −0.0007 | 0.6250 | 0.0000 | 0.0043 |
| −0.120 | 2.34×10¹⁷ | 1.1868 | 0.0425 | −0.0016 | 1.3516 | 0.0000 | 0.0092 |
| −0.100 | 5.05×10¹⁷ | 2.5598 | 0.0916 | −0.0034 | 2.9153 | −0.0001 | 0.0198 |
| −0.080 | 1.08×10¹⁸ | 5.4894 | 0.1963 | −0.0071 | 6.2527 | −0.0002 | 0.0419 |
| −0.060 | 2.30×10¹⁸ | 11.6324 | 0.4152 | −0.0149 | 13.2539 | −0.0003 | 0.0871 |
| −0.040 | 4.77×10¹⁸ | 24.0703 | 0.8562 | −0.0298 | 27.4431 | −0.0005 | 0.1730 |
| −0.020 | 9.51×10¹⁸ | 47.6697 | 1.6843 | −0.0554 | 54.4190 | −0.0007 | 0.3173 |
| 0.000 | 1.77×10¹⁹ | 87.9549 | 3.0741 | −0.0925 | 100.6530 | 0.0000 | 0.5161 |
| +0.020 | 3.03×10¹⁹ | 147.6230 | 5.0890 | −0.1358 | 169.6600 | 0.0028 | 0.7263 |
| +0.040 | 4.70×10¹⁹ | 223.6120 | 7.6277 | −0.1778 | 258.7670 | 0.0086 | 0.8953 |
| +0.060 | 6.72×10¹⁹ | 308.8160 | 10.5740 | −0.2145 | 361.0170 | 0.0170 | 1.0047 |
| +0.080 | 8.99×10¹⁹ | 396.2100 | 13.9850 | −0.2469 | 469.6590 | 0.0269 | 1.0674 |

Between those rows, the 1.0×10¹⁷ electrons per cm³ of a net doping of 10¹⁷ have this σ/τ, in the same unit:

```
    0.5069     0.0182    -0.0007
    0.0182     0.5773     0.0000
   -0.0007     0.0000     0.0039
```

Dividing by ne²/mₑ = 0.2818, also in that unit, gives 1/m in 1/mₑ:

```
    1.799     0.064    -0.002
    0.064     2.049     0.000
   -0.002     0.000     0.014
```

Its principal masses are 0.48 along (0.24, 0.97, 0.00), 0.56 along (0.97, −0.24, 0.00) and over 30 along [0 0 1]. The conductivity mass of grains side by side is their harmonic mean, 0.777 mₑ. The Fermi level lies 0.142 eV from the edge, inside the gap, where one parabolic band of free electrons would hold 1.03×10¹⁷ per cm³. The density-of-states mass is therefore (1.00×10¹⁷/1.03×10¹⁷)^(2/3) = 0.981 mₑ.

With four different tenths of the k-points left out of the fit, though never the two at the edges, the conductivity mass is 0.7774, 0.7773, 0.7775 and 0.7770. Its largest change, 6.1×10⁻⁴ mₑ, is taken as the error from the sampling. BoltzTraP2's four fits and sums, for both carriers, took 9 s on 4 CPUs (AMD EPYC).

Hotter carriers reach further from the edge, where a band is no longer a parabola and other valleys begin:

| Carriers | T (K) | Lightest | Middle | Heaviest | Conductivity mass | Density-of-states mass |
| --- | --- | --- | --- | --- | --- | --- |
| holes | 300 | 1.73 | 5.87 | over 30 | 4.01 | 4.60 |
| holes | 600 | 2.29 | 4.96 | over 30 | 4.70 | 3.47 |
| holes | 900 | 2.93 | 5.17 | over 30 | 5.61 | 2.89 |
| electrons | 300 | 0.484 | 0.561 | over 30 | 0.777 | 0.981 |
| electrons | 600 | 0.539 | 0.660 | over 30 | 0.888 | 0.860 |
| electrons | 900 | 0.609 | 0.809 | over 30 | 1.04 | 0.824 |

### The undoped crystal

A band holds carriers as N = 2(m kT/2πħ²)^(3/2) levels at its edge would, with m the density-of-states mass above. Heat then excites nᵢ = √(N_c N_v) exp(−E_g/2kT) of each kind. The gap is 1.783 + 1.221 = 3.004 eV, with the correction from the dielectric-dependent hybrid of r²SCAN, and is kept at its value for atoms at rest. Hybrids differ in how much exact exchange they mix in, and so in the gap. In the calculation of this polymorph's optics, HSE06 widens it by 2.048 − 1.755 = 0.293 eV. That would multiply nᵢ at 300 K by exp((1.221 − 0.293) eV/2kT), which is about 6.2×10⁷, and shows how uncertain nᵢ is.

| T (K) | N_c (per cm³) | N_v (per cm³) | E_g/2kT | nᵢ (per cm³) | Fermi level above the valence top (eV) |
| --- | --- | --- | --- | --- | --- |
| 300 | 2.44×10¹⁹ | 2.48×10²⁰ | 58.10 | 4.55×10⁻⁶ | 1.532 |
| 600 | 5.66×10¹⁹ | 4.58×10²⁰ | 29.05 | 3.90×10⁷ | 1.556 |
| 900 | 9.75×10¹⁹ | 6.40×10²⁰ | 19.37 | 9.70×10¹¹ | 1.575 |

### The Hall effect

With one kind of carrier alone, a Hall measurement gives n/r in place of the carriers' density n. With one time between collisions, the factor r is 1 for a single parabolic band, and departs from it where bands are warped or where light and heavy carriers conduct together. The sums were taken on a mesh of 63×63×25. For each carrier, S is the sum of v²(−∂f/∂E) along an axis, in 1/mₑ, and A is that of the slopes times the band's curvature in the plane of two axes, in 1/mₑ². For a field along axis 3, r₃ = A₁₂/(S₁S₂), and likewise for the others. None is given where the carriers would have to move along an axis with a mass over 3, since they would hop. A time that changes with energy would raise r. The fit and these sums took 3 s on 16 CPUs (AMD EPYC).

For electrons, axes 1, 2 and 3 lie along (−0.24, −0.97, 0.00), (−0.97, 0.24, 0.00) and [0 0 1].

| T (K) | Per cm³ | S₁ | S₂ | S₃ | A₂₃ | A₁₃ | A₁₂ | r₃ |
| --- | --- | --- | --- | --- | --- | --- | --- | --- |
| 300 | 10¹⁷ | 2.064 | 1.784 | 0.01397 | 0.02630 | 0.02927 | 3.690 | 1.00 |
| 300 | 10¹⁹ | 2.044 | 1.764 | 0.01174 | 0.02183 | 0.02415 | 3.613 | 1.00 |
| 300 | 10²⁰ | 1.839 | 1.524 | 0.003848 | 0.006007 | 0.006317 | 2.784 | 0.99 |
| 600 | 10¹⁷ | 1.854 | 1.516 | 0.006640 | 0.01160 | 0.01268 | 2.835 | 1.01 |
| 600 | 10¹⁹ | 1.838 | 1.496 | 0.006120 | 0.01056 | 0.01150 | 2.771 | 1.01 |
| 600 | 10²⁰ | 1.690 | 1.295 | 0.003438 | 0.005188 | 0.005541 | 2.165 | 0.99 |
| 900 | 10¹⁷ | 1.641 | 1.237 | 0.004600 | 0.007381 | 0.007907 | 2.062 | 1.02 |
| 900 | 10¹⁹ | 1.628 | 1.219 | 0.004424 | 0.007024 | 0.007505 | 2.013 | 1.01 |
| 900 | 10²⁰ | 1.512 | 1.064 | 0.003442 | 0.004983 | 0.005212 | 1.584 | 0.99 |

### Limits

A mass's error bar is its largest change when a tenth of the k-points is left out of the fit. That covers the sampling alone, and not the functional or the model. Along [0 0 1] the electrons' mass is over 3, so their motion that way would be by hopping, and band transport's values along it aren't to be believed. Spin–orbit coupling is left out of S34, though heavy elements make up much of a band edge in the run that relaxed the cell, so that side's mass is uncertain. No Boltzmann mobility is given for holes. The holes' conductivity mass is over 3 electron masses, so they would go only about an atomic spacing between collisions, and band transport doesn't describe them. No Boltzmann mobility is given for electrons. It would need the static permittivity and the elastic constants of this cell from DFT. Whether the crystal can be doped is a question for its defects.

## Thermoelectric transport in Ba12Mg7Be2As6Cl24 (S34)

The bands are VASP's, in r²SCAN, with a Hubbard U where the polymorph has one.

The values are those of state S34, which stands for the polymorph. The bands, and any rates of scattering, are those of the calculation of the carriers.

### From the bands alone

The Seebeck coefficient S is the mean entropy that a carrier takes with it, over its charge. It depends on how the time between collisions changes with energy, and not on its size, so with few carriers, all of one kind, the bands nearly settle it. Rigid bands are filled to each doping. Two simple models show how much it hangs on the scattering: one time for all carriers, and a rate in proportion to the density of states, as sound waves give. σ/τ is the conductivity for each second of that one time. A mean S is tr(σS)/tr σ, in which each direction counts by its conductivity, so off-diagonal terms can put it outside the three entries shown. The second model's rate can turn the sign of S, which is that model's doing and no prediction. Where heat excites about as many carriers as the doping gives, electrons and holes cancel in S, which then hangs on the gap and on the ratio of their times.

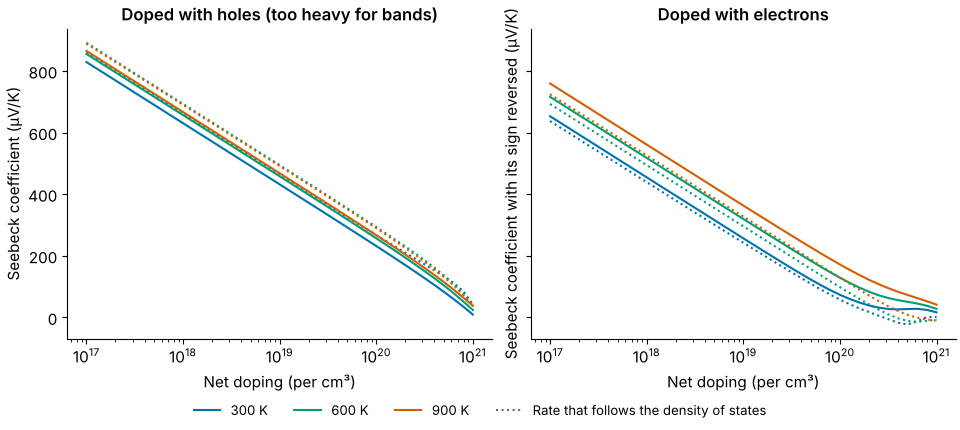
The Seebeck coefficient of Ba12Mg7Be2As6Cl24 (S34) from its bands alone, for grains side by side. Solid lines give every carrier the same time between collisions, and dotted ones a rate of scattering in proportion to the density of states. Where the carriers are too heavy for bands, the values are only formal.

With holes, which are too heavy for band transport, so that these are formal values, BoltzTraP2's sums give the following, with S in μV/K:

| T (K) | Net doping per cm³ | Fermi level into the band (eV) | S xx | S yy | S zz | Mean S | Mean S in the second model | σ/τ (S/(m s)) |
| --- | --- | --- | --- | --- | --- | --- | --- | --- |
| 300 | 10¹⁷ | −0.202 | +825 | +867 | +787 | +829 | +859 | 7.03×10¹⁴ |
| 300 | 3×10¹⁷ | −0.174 | +730 | +773 | +692 | +734 | +765 | 2.11×10¹⁵ |
| 300 | 10¹⁸ | −0.142 | +626 | +669 | +588 | +631 | +661 | 7.03×10¹⁵ |
| 300 | 3×10¹⁸ | −0.114 | +532 | +574 | +494 | +536 | +566 | 2.11×10¹⁶ |
| 300 | 10¹⁹ | −0.082 | +428 | +470 | +390 | +432 | +463 | 7.02×10¹⁶ |
| 300 | 3×10¹⁹ | −0.053 | +333 | +374 | +296 | +337 | +369 | 2.10×10¹⁷ |
| 300 | 10²⁰ | −0.018 | +229 | +266 | +194 | +232 | +267 | 6.89×10¹⁷ |
| 300 | 3×10²⁰ | +0.022 | +132 | +157 | +112 | +132 | +176 | 1.98×10¹⁸ |
| 300 | 10²¹ | +0.129 | +16 | +5 | +171 | +9 | +42 | 4.91×10¹⁸ |
| 600 | 10¹⁷ | −0.436 | +858 | +870 | +936 | +855 | +892 | 5.99×10¹⁴ |
| 600 | 3×10¹⁷ | −0.379 | +764 | +775 | +841 | +761 | +797 | 1.80×10¹⁵ |
| 600 | 10¹⁸ | −0.317 | +660 | +671 | +738 | +657 | +693 | 5.99×10¹⁵ |
| 600 | 3×10¹⁸ | −0.260 | +565 | +577 | +643 | +562 | +599 | 1.80×10¹⁶ |
| 600 | 10¹⁹ | −0.197 | +461 | +473 | +540 | +458 | +495 | 5.98×10¹⁶ |
| 600 | 3×10¹⁹ | −0.139 | +366 | +377 | +447 | +363 | +399 | 1.79×10¹⁷ |
| 600 | 10²⁰ | −0.072 | +260 | +270 | +350 | +257 | +293 | 5.87×10¹⁷ |
| 600 | 3×10²⁰ | −0.002 | +160 | +164 | +272 | +155 | +191 | 1.68×10¹⁸ |
| 600 | 10²¹ | +0.132 | +29 | +22 | +168 | +24 | +35 | 4.10×10¹⁸ |
| 900 | 10¹⁷ | −0.680 | +869 | +873 | +973 | +865 | +889 | 5.02×10¹⁴ |
| 900 | 3×10¹⁷ | −0.594 | +774 | +778 | +878 | +771 | +794 | 1.51×10¹⁵ |
| 900 | 10¹⁸ | −0.501 | +670 | +674 | +774 | +667 | +690 | 5.02×10¹⁵ |
| 900 | 3×10¹⁸ | −0.416 | +575 | +579 | +680 | +572 | +595 | 1.51×10¹⁶ |
| 900 | 10¹⁹ | −0.322 | +471 | +475 | +576 | +468 | +491 | 5.01×10¹⁶ |
| 900 | 3×10¹⁹ | −0.235 | +376 | +380 | +481 | +373 | +396 | 1.49×10¹⁷ |
| 900 | 10²⁰ | −0.137 | +270 | +273 | +378 | +267 | +289 | 4.89×10¹⁷ |
| 900 | 3×10²⁰ | −0.037 | +169 | +170 | +281 | +166 | +186 | 1.38×10¹⁸ |
| 900 | 10²¹ | +0.120 | +40 | +38 | +147 | +38 | +41 | 3.31×10¹⁸ |

With four different tenths of the k-points left out of the fit, the mean S at 300 K and 10¹⁹ holes per cm³ is +431.7, +431.7, +431.9 and +431.7.

With electrons, BoltzTraP2's sums give the following, with S in μV/K:

| T (K) | Net doping per cm³ | Fermi level into the band (eV) | S xx | S yy | S zz | Mean S | Mean S in the second model | σ/τ (S/(m s)) |
| --- | --- | --- | --- | --- | --- | --- | --- | --- |
| 300 | 10¹⁷ | −0.142 | −652 | −655 | −573 | −653 | −637 | 3.63×10¹⁵ |
| 300 | 3×10¹⁷ | −0.114 | −557 | −560 | −478 | −559 | −543 | 1.09×10¹⁶ |
| 300 | 10¹⁸ | −0.082 | −453 | −457 | −374 | −455 | −439 | 3.62×10¹⁶ |
| 300 | 3×10¹⁸ | −0.053 | −359 | −362 | −280 | −360 | −345 | 1.08×10¹⁷ |
| 300 | 10¹⁹ | −0.018 | −255 | −259 | −177 | −257 | −243 | 3.59×10¹⁷ |
| 300 | 3×10¹⁹ | +0.020 | −162 | −166 | −87 | −164 | −151 | 1.05×10¹⁸ |
| 300 | 10²⁰ | +0.088 | −69 | −77 | −16 | −73 | −58 | 3.16×10¹⁸ |
| 300 | 3×10²⁰ | +0.218 | −17 | −34 | −65 | −28 | +3 | 6.92×10¹⁸ |
| 300 | 10²¹ | +0.412 | −31 | −10 | +11 | −16 | −1 | 1.37×10¹⁹ |
| 600 | 10¹⁷ | −0.328 | −710 | −721 | −651 | −716 | −693 | 3.17×10¹⁵ |
| 600 | 3×10¹⁷ | −0.271 | −615 | −626 | −557 | −621 | −598 | 9.51×10¹⁵ |
| 600 | 10¹⁸ | −0.208 | −511 | −523 | −453 | −518 | −494 | 3.17×10¹⁶ |
| 600 | 3×10¹⁸ | −0.151 | −417 | −428 | −359 | −423 | −400 | 9.48×10¹⁶ |
| 600 | 10¹⁹ | −0.086 | −313 | −325 | −257 | −320 | −296 | 3.14×10¹⁷ |
| 600 | 3×10¹⁹ | −0.021 | −219 | −232 | −169 | −226 | −201 | 9.20×10¹⁷ |
| 600 | 10²⁰ | +0.070 | −119 | −136 | −101 | −129 | −98 | 2.81×10¹⁸ |
| 600 | 3×10²⁰ | +0.201 | −50 | −72 | −153 | −65 | −13 | 6.49×10¹⁸ |
| 600 | 10²¹ | +0.405 | −46 | −19 | −37 | −28 | +8 | 1.28×10¹⁹ |
| 900 | 10¹⁷ | −0.534 | −750 | −766 | −745 | −759 | −724 | 2.71×10¹⁵ |
| 900 | 3×10¹⁷ | −0.448 | −656 | −671 | −650 | −665 | −630 | 8.12×10¹⁵ |
| 900 | 10¹⁸ | −0.355 | −552 | −567 | −547 | −561 | −526 | 2.70×10¹⁶ |
| 900 | 3×10¹⁸ | −0.269 | −457 | −473 | −453 | −467 | −431 | 8.10×10¹⁶ |
| 900 | 10¹⁹ | −0.173 | −354 | −370 | −353 | −363 | −327 | 2.68×10¹⁷ |
| 900 | 3×10¹⁹ | −0.082 | −260 | −276 | −269 | −270 | −233 | 7.86×10¹⁷ |
| 900 | 10²⁰ | +0.034 | −161 | −178 | −205 | −172 | −129 | 2.42×10¹⁸ |
| 900 | 3×10²⁰ | +0.175 | −88 | −101 | −192 | −98 | −40 | 5.86×10¹⁸ |
| 900 | 10²¹ | +0.392 | −61 | −32 | −134 | −42 | +10 | 1.19×10¹⁹ |

With four different tenths of the k-points left out of the fit, the mean S at 300 K and 10¹⁹ electrons per cm³ is −256.9, −256.9, −256.9 and −256.9.

### Limits

The error bar on a Seebeck coefficient from the bands alone is its largest change when a tenth of the k-points is left out of the fit. That covers the sampling alone, and not the functional or the model. Along [0 0 1] the electrons' mass is over 3, so their motion that way would be by hopping, and band transport's values along it aren't to be believed. Spin–orbit coupling is left out of S34, though heavy elements make up much of a band edge in the run that relaxed the cell, so that side's mass is uncertain. No power factor is given for holes. The holes' conductivity mass is over 3 electron masses, so they would go only about an atomic spacing between collisions, and band transport doesn't describe them. No power factor is given for electrons. It would need the static permittivity and the elastic constants of this cell from DFT. The holes are so heavy that they may hop, and the Seebeck coefficient of a band then doesn't apply. The bands are taken as rigid, and as they are at 0 K. Whether the crystal can be doped so far, or survives these temperatures, isn't decided here.
